# Simulated properties of Yb2Os3S8O24, polymorph S5

The nominal charges in Yb2Os3S8O24 are Yb +2, Os +4, S +4 and O -2. A structure search gave the polymorphs and their orderings their names. “The learned potential” is the interatomic potential of that search. Our DFT code, like VASP, is a plane-wave DFT code. These logs supplement a report on the compound, whose other calculations supply the inputs that aren't derived here.

S5, an ordered state, as relaxed in r²SCAN+rVV10 with no U, in fractional coordinates:
P1; a 8.111, b 8.414, c 8.611, α 97.2, β 105.7, γ 105.3
Yb 0.980 0.921 0.975
Yb 0.551 0.515 0.035
Os 0.242 0.825 0.600
Os 0.010 0.387 0.524
Os 0.571 0.070 0.352
S 0.195 0.167 0.747
S 0.153 0.643 0.900
S 0.378 0.221 0.263
S 0.601 0.723 0.784
S 0.809 0.234 0.125
S 0.872 0.851 0.347
S 0.375 0.897 0.420
S 0.740 0.297 0.539
O 0.979 0.913 0.244
O 0.480 0.832 0.759
O 0.962 0.286 0.285
O 0.041 0.666 0.003
O 0.241 0.104 0.112
O 0.040 0.068 0.783
O 0.480 0.369 0.212
O 0.694 0.766 0.969
O 0.648 0.114 0.147
O 0.791 0.975 0.405
O 0.319 0.070 0.717
O 0.070 0.481 0.779
O 0.993 0.831 0.505
O 0.124 0.214 0.583
O 0.145 0.591 0.513
O 0.335 0.654 0.000
O 0.764 0.379 0.070
O 0.500 0.545 0.742
O 0.866 0.144 0.006
O 0.306 0.312 0.875
O 0.743 0.776 0.711
O 0.306 0.275 0.387
O 0.735 0.688 0.272
O 0.156 0.788 0.811
Yb has 7 O at 2.17–2.50 Å; Os has 2 to 5 O at 1.80–2.15 Å; S has 0 to 4 O at 1.43–1.52 Å; Os–S contacts of 2.12–2.30 Å.
By those neighbours, the Yb polyhedra share corners with one another and form isolated groups; the Os polyhedra share corners with one another and form isolated groups; no two S share an anion. All the bonds between cations and anions together form isolated groups and a three-dimensional network.

A calculation below may use another cell or other axes, or relax the structure again.

## Magnetism of Yb2Os3S8O24, polymorph S5

These runs look for the magnetic ground state. They fix a Hubbard U, try several fillings of the open shells, and go on to compare spin orders where there are any to compare.

Starting structure, polymorph S5, as r²SCAN+rVV10 relaxed it
atoms  volume (Å³ an atom)
37     14.418

Our DFT code, linear response in r²SCAN+U, polymorph S5, in a first state, with U in = Os 4.0 eV, Yb 4.0 eV, cell repeated 1×1×1
Crystal: 37 atoms, lattice volume = 533.453 Å³
Yb (atom 32 and its equivalents): n₀ = 12.9898, χ₀ = -0.0811 eV⁻¹, χ = -0.0330 eV⁻¹, U = 17.929 eV
Yb (atom 33 and its equivalents): n₀ = 12.9976, χ₀ = -0.3680 eV⁻¹, χ = -0.0474 eV⁻¹, U = 18.378 eV
Os (atom 34 and its equivalents): n₀ = 6.1825, χ₀ = -0.3821 eV⁻¹, χ = -0.1533 eV⁻¹, U = 3.798 eV
Os (atom 35 and its equivalents): n₀ = 6.1627, χ₀ = -0.4960 eV⁻¹, χ = -0.1771 eV⁻¹, U = 3.566 eV
Os (atom 36 and its equivalents): n₀ = 6.7125, χ₀ = -0.5712 eV⁻¹, χ = -0.1815 eV⁻¹, U = 3.671 eV

Our DFT code, linear response in r²SCAN+U, polymorph S5, in the lowest state of the search below, with U in = Os 3.68 eV, Yb 4.0 eV, cell repeated 1×1×1
Crystal: 37 atoms, lattice volume = 533.453 Å³
Yb (atom 32 and its equivalents): n₀ = 12.9912, χ₀ = -0.0290 eV⁻¹, χ = -0.0256 eV⁻¹, U = 4.527 eV
Yb (atom 33 and its equivalents): n₀ = 12.9984, χ₀ = -0.1517 eV⁻¹, χ = -0.0517 eV⁻¹, U = 12.723 eV
Os (atom 34 and its equivalents): n₀ = 6.1842, χ₀ = -0.4043 eV⁻¹, χ = -0.1545 eV⁻¹, U = 3.889 eV
Os (atom 35 and its equivalents): n₀ = 6.1704, χ₀ = -0.5159 eV⁻¹, χ = -0.1764 eV⁻¹, U = 3.661 eV
Os (atom 36 and its equivalents): n₀ = 6.7221, χ₀ = -0.6003 eV⁻¹, χ = -0.1814 eV⁻¹, U = 3.748 eV



Occupation-matrix control in r²SCAN+U, polymorph S5, Yb with 13 electrons: 12 of 12 starts converged (its two orbital bases give 11 distinct high-spin fillings), and the lowest 10 are listed.

start                                                                                     above lowest (eV an ion)  gap (eV)  moments (μB)
↑ z3 xz2 yz2 z(x2-y2) xyz x(x2-3y2) y(3x2-y2), ↓ z3 xz2 yz2 z(x2-y2) xyz y(3x2-y2)        0.0000                    0.21      O |m| 0.00 to 0.22 S |m| 0.00 to 0.12 Yb +0.98,-0.97 Os |m| 0.18 to 0.44
↑ z3 xz2 yz2 z(x2-y2) xyz x(x2-3y2) y(3x2-y2), ↓ z3 xz2 z(x2-y2) xyz x(x2-3y2) y(3x2-y2)  0.0000                    0.21      O |m| 0.00 to 0.22 S |m| 0.00 to 0.12 Yb +0.98,-0.97 Os |m| 0.18 to 0.44
↑ x3 y3 z3 x(y2-z2) y(z2-x2) z(x2-y2) xyz, ↓ y3 z3 x(y2-z2) y(z2-x2) z(x2-y2) xyz         0.0002                    0.20      O |m| 0.00 to 0.22 S |m| 0.00 to 0.12 Yb +0.98,+0.97 Os |m| 0.18 to 0.44
↑ x3 y3 z3 x(y2-z2) y(z2-x2) z(x2-y2) xyz, ↓ x3 y3 x(y2-z2) y(z2-x2) z(x2-y2) xyz         0.0004                    0.20      O |m| 0.00 to 0.22 S |m| 0.00 to 0.12 Yb +0.98,+0.97 Os |m| 0.18 to 0.45
↑ z3 xz2 yz2 z(x2-y2) xyz x(x2-3y2) y(3x2-y2), ↓ z3 yz2 z(x2-y2) xyz x(x2-3y2) y(3x2-y2)  0.0093                    0.21      O |m| 0.00 to 0.22 S |m| 0.00 to 0.12 Yb +0.98,-0.97 Os |m| 0.18 to 0.44
↑ z3 xz2 yz2 z(x2-y2) xyz x(x2-3y2) y(3x2-y2), ↓ z3 xz2 yz2 z(x2-y2) xyz x(x2-3y2)        0.0096                    0.20      O |m| 0.00 to 0.22 S |m| 0.00 to 0.12 Yb +0.98,+0.97 Os |m| 0.18 to 0.45
↑ x3 y3 z3 x(y2-z2) y(z2-x2) z(x2-y2) xyz, ↓ x3 z3 x(y2-z2) y(z2-x2) z(x2-y2) xyz         0.0195                    0.17      O |m| 0.00 to 0.22 S |m| 0.00 to 0.12 Yb +0.98,+0.98 Os |m| 0.18 to 0.44
↑ x3 y3 z3 x(y2-z2) y(z2-x2) z(x2-y2) xyz, ↓ x3 y3 z3 x(y2-z2) y(z2-x2) z(x2-y2) xyz      0.0197                    0.17      O |m| 0.00 to 0.22 S |m| 0.00 to 0.12 Yb -0.98,-0.98 Os |m| 0.18 to 0.44
↑ x3 y3 z3 x(y2-z2) y(z2-x2) z(x2-y2) xyz, ↓ x3 y3 z3 y(z2-x2) z(x2-y2) xyz               0.0546                    0.14      O |m| 0.00 to 0.21 S |m| 0.00 to 0.12 Yb +0.98,+0.98 Os |m| 0.18 to 0.44
↑ x3 y3 z3 x(y2-z2) y(z2-x2) z(x2-y2) xyz, ↓ x3 y3 z3 x(y2-z2) z(x2-y2) xyz               0.0641                    0.15      O |m| 0.00 to 0.22 S |m| 0.00 to 0.12 Yb +0.99,+0.98 Os |m| 0.18 to 0.45

Occupation-matrix control in r²SCAN+U, polymorph S5, Os with 5 electrons on two of the cell's three Os ions, over which the whole cell's energy is shared, while the others start as they last ended: 5 of 5 starts converged (the shell has 1 high-spin filling), and the lowest 5 are listed
start                        above lowest (eV an ion)  gap (eV)  moments (μB)
↑ xz yz xy, ↓ xz yz          0.0000                    0.18      O |m| 0.00 to 0.22 S |m| 0.00 to 0.12 Yb +0.98,+0.98 Os |m| 0.50 to 0.70
↑ xz yz xy, ↓ xz xy          0.0175                    0.20      O |m| 0.00 to 0.22 S |m| 0.00 to 0.12 Yb +0.98,+0.97 Os |m| 0.18 to 0.45
↑ z2 xz yz x2-y2 xy, ↓ none  0.1896                    0.07      O |m| 0.00 to 0.26 S |m| 0.00 to 0.25 Yb +0.96,+0.93 Os |m| 0.22 to 0.82
↑ z2 xz yz xy, ↓ xz          0.1970                    0.09      O |m| 0.00 to 0.21 S |m| 0.00 to 0.25 Yb +0.97,+0.94 Os |m| 0.14 to 0.89
↑ z2 xz yz xy, ↓ xy          0.3377                    0.07      O |m| 0.00 to 0.23 S |m| 0.00 to 0.23 Yb +0.95,+0.93 Os |m| 0.40 to 0.77

Occupation-matrix control in r²SCAN+U, polymorph S5, Os with 3 electrons on one of the cell's three Os ions, over which the whole cell's energy is shared, while the others start as they last ended: 12 of 12 starts converged (the shell has 10 high-spin fillings), and the lowest 10 are listed
start                  above lowest (eV an ion)  gap (eV)  moments (μB)
↑ xz yz x2-y2, ↓ none  0.0000                    0.45      Yb +0.98,-0.97 Os |m| 0.20 to 0.64
↑ z2 yz xy, ↓ none     0.0184                    0.44      Yb -0.98,-0.97 Os |m| 0.20 to 0.64
↑ z2 x2-y2 xy, ↓ none  0.0193                    0.44      Yb -0.98,-0.97 Os |m| 0.20 to 0.63
↑ z2 xz yz, ↓ none     0.1138                    0.24      O |m| 0.00 to 0.22 S |m| 0.00 to 0.12 Yb +0.98,-0.97 Os |m| 0.50 to 0.70
↑ z2 xz x2-y2, ↓ none  0.1138                    0.23      O |m| 0.00 to 0.22 S |m| 0.00 to 0.12 Yb -0.98,+0.97 Os |m| 0.50 to 0.70
↑ yz x2-y2 xy, ↓ none  0.1141                    0.22      O |m| 0.00 to 0.22 S |m| 0.00 to 0.12 Yb +0.98,+0.97 Os |m| 0.50 to 0.70
↑ xz yz xy, ↓ none     0.1947                    0.20      O |m| 0.00 to 0.22 S |m| 0.00 to 0.12 Yb +0.98,+0.97 Os |m| 0.18 to 0.45
↑ xz x2-y2 xy, ↓ none  0.1947                    0.20      O |m| 0.00 to 0.22 S |m| 0.00 to 0.12 Yb +0.98,+0.97 Os |m| 0.18 to 0.45
↑ xz xy, ↓ xz          0.1948                    0.20      O |m| 0.00 to 0.22 S |m| 0.00 to 0.12 Yb +0.98,+0.97 Os |m| 0.18 to 0.45
↑ xz xy, ↓ xy          0.1948                    0.20      O |m| 0.00 to 0.22 S |m| 0.00 to 0.11 Yb +0.98,+0.97 Os |m| 0.19 to 0.45

U-ramping in r²SCAN+U, polymorph S5
share of U  E (eV)        gap (eV)
0           -82688.87228  0.0
0.1         -82687.71119  0.0
0.2         -82686.49348  0.0
0.4         -82684.25504  0.0
0.6         -82682.11506  0.0
0.8         -82680.08535  0.041
1           -82678.1777   0.222

The routes to the ground state at that U, polymorph S5. Each is named for its start, which the run is free to leave. The fillings tried have the nominal charge's count of electrons, or one within an electron of it. Where none of them beat the state that the search began with, an element's lowest filling is that state's
route                          E (eV)        gap (eV)  moments (μB)
lowest of all                  -82678.27396  0.447     Yb +0.98,-0.97 Os -0.64,+0.20,+0.49
each element's lowest filling  -82678.09736  0.197     O |m| 0.00 to 0.21 S +0.00,+0.00,-0.00,+0.00,+0.00,-0.00,-0.12,+0.08 Yb +0.98,+0.97 Os +0.45,+0.17,+0.36
Our code's search              -82678.27396  0.447     Yb +0.98,-0.97 Os -0.64,+0.20,+0.49
U-ramping                      -82678.1777   0.222     O |m| 0.00 to 0.22 S +0.00,+0.00,+0.00,+0.00,-0.00,+0.00,+0.12,-0.08 Yb +0.98,+0.97 Os +0.70,+0.55,-0.50

Unlike fillings after relaxation of the cell and atoms in r²SCAN+U+D4, polymorph S5. The spin orders are calculated on filling 3
state                      atoms  volume (Å³ an atom)  space group  E (eV)        gap (eV)  moments (μB)
filling 1                  37     14.454               P1           -82681.27026  0.97      O |m| 0.00 to 0.17 S +0.00,+0.00,-0.00,+0.00,+0.00,+0.00,-0.13,-0.01 Yb +0.98,+0.98 Os +0.52,+0.40,+0.18
filling 2 (stopped short)  37     14.459               P1           -82681.24454  0.947     O |m| 0.00 to 0.17 S +0.00,+0.00,-0.00,+0.00,+0.00,+0.00,-0.11,-0.03 Yb +0.98,+0.98 Os +0.53,+0.42,+0.12
filling 3                  37     14.482               P1           -82681.40237  0.915     O |m| 0.00 to 0.16 S -0.00,-0.00,-0.00,-0.00,+0.00,-0.00,-0.11,+0.10 Yb +0.98,+0.98 Os -0.81,-0.73,+0.73

The same in HSE06+D4, polymorph S5
state      E (eV)        gap (eV)  moments (μB)
filling 3  -82575.36927  1.469     O |m| 0.00 to 0.22 Yb +0.98,+0.98 Os -0.74,-0.56,+0.44
filling 1  -82575.46879  1.506     O |m| 0.00 to 0.22 Yb +0.98,+0.98 Os +0.65,+0.33,-0.09

The primitive cell to which the supercells and wavevectors below refer, and its spins, polymorph S5
a =   8.0716   0.0383  -0.0152  (Å; length 8.072)
b =  -2.1830   8.2156  -0.0136  (Å; length 8.501)
c =  -2.3194  -1.8081   8.0787  (Å; length 8.597)
element  fractional position   moment (μB)
Yb       0.9815 0.9253 0.9820  +0.98
Yb       0.5520 0.5125 0.0362  +0.98
Os       0.2437 0.8266 0.5997  -0.81
Os       0.0199 0.3918 0.5250  -0.73
Os       0.5631 0.0729 0.3478  +0.73

Orders of polymorph S5 that are left out of that ranking and of the fit
supercell    spins       above parallel (meV a primitive cell)  why
100/010/001  uudud       -267.937                               A shell's filling changed, in it or in its cell's parallel start.
100/010/001  uuddu       -387.166                               A shell's filling changed, in it or in its cell's parallel start.
100/010/001  uuddd       -0.119                                 A shell's filling changed, in it or in its cell's parallel start.
100/010/001  udduu       15.184                                 A shell's filling changed, in it or in its cell's parallel start.
100/010/001  ududd       14.969                                 A shell's filling changed, in it or in its cell's parallel start.
100/010/001  ududu       -267.946                               A shell's filling changed, in it or in its cell's parallel start.
100/010/001  udddd       0.573                                  A shell's filling changed, in it or in its cell's parallel start.
100/010/001  uduud       -387.338                               A shell's filling changed, in it or in its cell's parallel start.
100/010/001  uuudd       14.959                                 A shell's filling changed, in it or in its cell's parallel start.
101/011/002  uuddudduud  1.933                                  A shell's filling changed, in it or in its cell's parallel start.
101/011/002  uuduuddudd  -269.400                               A shell's filling changed, in it or in its cell's parallel start.
101/011/002  uuuuuddddd  -387.051                               A shell's filling changed, in it or in its cell's parallel start.
101/011/002  uuududddud  15.544                                 A shell's filling changed, in it or in its cell's parallel start.
101/011/002  uduuududdd  -386.846                               A shell's filling changed, in it or in its cell's parallel start.
100/010/001  uuudu       -267.392                               A shell's filling changed, in it or in its cell's parallel start.
101/011/002  uuuudddddu  0.531                                  A shell's filling changed, in it or in its cell's parallel start.
101/011/002  uuddddduuu  -386.923                               A shell's filling changed, in it or in its cell's parallel start.
200/010/001  uuududddud  -10.291                                A shell's filling changed, in it or in its cell's parallel start.
200/010/001  uuduuddudd  -395.150                               A shell's filling changed, in it or in its cell's parallel start.
100/011/002  uududddudu  -396.636                               A shell's filling changed, in it or in its cell's parallel start.
100/011/002  ududududud  -396.857                               A shell's filling changed, in it or in its cell's parallel start.
100/011/002  uddudduudu  -396.632                               A shell's filling changed, in it or in its cell's parallel start.
100/010/001  uduuu       -0.712                                 A shell's filling changed, in it or in its cell's parallel start.
100/011/002  uduuududdd  -254.471                               A shell's filling changed, in it or in its cell's parallel start.
200/010/001  ududududud  -10.705                                A shell's filling changed, in it or in its cell's parallel start.
100/011/002  uuududddud  -396.785                               A shell's filling changed, in it or in its cell's parallel start.
200/010/001  udduuduudd  -395.333                               A shell's filling changed, in it or in its cell's parallel start.
200/010/001  uuuudddddu  40.047                                 A shell's filling changed, in it or in its cell's parallel start.
100/011/002  uddddduuuu  188.703                                A shell's filling changed, in it or in its cell's parallel start.
200/010/001  uduudduddu  -165.526                               A shell's filling changed, in it or in its cell's parallel start.
200/010/001  ududdduduu  -395.413                               A shell's filling changed, in it or in its cell's parallel start.
101/011/002  uduudduddu  0.893                                  A shell's filling changed, in it or in its cell's parallel start.

The lowest order after its own relaxation in r²SCAN+U+D4, polymorph S5
state         atoms  volume (Å³ an atom)  space group  E (eV)        gap (eV)  moments (μB)
lowest order  37     14.482               P1           -82681.40237  0.915     O |m| 0.00 to 0.16 S -0.00,-0.00,-0.00,-0.00,+0.00,-0.00,-0.11,+0.10 Yb +0.98,+0.98 Os -0.81,-0.73,+0.73



Our DFT code, the lowest of the runs with spin–orbit coupling, polymorph S5. Fully relativistic potentials give this energy a zero of its own.
r²SCAN+U gives a shell that isn't half full too little orbital moment, in an f shell by several times, so its orbital and total moments here are unreliable
Magnetization: |M| = 1.9143 μB,  M = (-0.0184, -1.9141, +0.0177) μB
E sigma→0 (E₀):  -82554.119686 eV
--- Hubbard shell moments (per corrected site; Tr N in electrons; μ in μ_B) ---
  shell 0 (Yb): Tr N=12.9899  μ_S=(+0.0007, -0.8863, +0.0003)  μ_L=(+0.0068, -0.5988, +0.0000)  μ=(+0.0074, -1.4851, +0.0003)
  shell 1 (Yb): Tr N=12.9937  μ_S=(-0.0002, +0.8815, -0.0001)  μ_L=(-0.0129, +0.5750, +0.0019)  μ=(-0.0131, +1.4565, +0.0019)
  shell 2 (Os): Tr N=6.0834  μ_S=(+0.0156, -1.1955, +0.0044)  μ_L=(+0.0648, -0.1815, -0.0828)  μ=(+0.0804, -1.3770, -0.0784)
  shell 3 (Os): Tr N=6.0680  μ_S=(-0.0204, -1.3137, -0.0110)  μ_L=(-0.0707, -0.1717, +0.0395)  μ=(-0.0911, -1.4854, +0.0286)
  shell 4 (Os): Tr N=6.5837  μ_S=(+0.0011, +1.0629, +0.0080)  μ_L=(+0.0154, +0.2445, -0.0111)  μ=(+0.0166, +1.3074, -0.0031)

Our DFT code, high-frequency dielectric response in HSE06, polymorph S5
The run left the spins that it started with, so it sets no share of exact exchange, and the final method is HSE06+D4.

On the structure relaxed in HSE06+D4, polymorph S5 (37 atoms, P1, 14.31 Å³ an atom). The gaps are between the points of a coarse k-mesh, and so are upper limits
method and order          E (eV)        gap (eV)  net moment (μB)  moments (μB)
HSE06+D4, lowest order    -82575.65177  1.358     0.0              O |m| 0.00 to 0.26 Yb +0.99,+0.98 Os -0.64,-0.32,+0.10
HSE06+D4, parallel spins  -82575.65164  1.358     4.0              O |m| 0.00 to 0.26 Yb +0.99,+0.98 Os +0.64,+0.32,-0.10
runs in which some moments turned over or changed size, to under a third, and which so ended in another state than they started in: that relaxation

The lowest order's own cell after that relaxation, and its moments over 0.3 μB, polymorph S5. Some moments turned over or were lost in that relaxation, so this is no longer the lowest order
a =   8.0661   0.0084  -0.0280  (Å; length 8.066)
b =  -2.2114   8.1056   0.0126  (Å; length 8.402)
c =  -2.3241  -1.7513   8.1027  (Å; length 8.609)
element  fractional position   moment (μB)
Yb       0.9814 0.9277 0.9798  +0.99
Yb       0.5534 0.5142 0.0392  +0.98
Os       0.2419 0.8257 0.5976  -0.64
Os       0.0088 0.3871 0.5287  -0.32

Our DFT code, HSE06+D4, polymorph S5: the lowest order once more, with slower mixing and whole bands filled, since none of the final hybrid runs ended in it. It is on the structure that r²SCAN+U+D4 relaxed, at 500 eV and on a 2×2×2 k-mesh
Crystal: 37 atoms, lattice volume = 535.851 Å³
Magnetization: 0.0000 μB (144.0000 up, 144.0000 down)
Absolute magnetization: 5.9506 μB (∫|ρ↑−ρ↓|, with the PAW one-centre terms)
E sigma→0 (E₀):  -82575.344037 eV
gap on that mesh (eV): 1.469
element  moment in r²SCAN+U (μB)  in HSE06 (μB)
Yb       +0.98                    +0.99
Yb       +0.98                    +0.98
Os       -0.81                    -0.74
Os       -0.73                    -0.56
Os       +0.73                    +0.44

### Limits

An order is the lowest only among the collinear ones that were tried, and on the one state of the open shells that they started from. Any temperature is for classical spins with fitted couplings. For an open f shell that isn't half filled, those leave out the shell's large anisotropy, and the temperature is no prediction.

## Thermal expansion and heat capacity of polymorph S5

The phonons here are calculated in the learned interatomic potential that was used for the structure search.

A harmonic crystal doesn't expand. A real one does because its frequencies change with strain, so that straining it can lower the phonons' free energy at the cost of some elastic energy. Two routes are taken. The first expands to first order about the static structure, which gives every direction. The second finds the least of the free energy over several volumes, which also gives the bulk modulus against temperature, but it keeps the static shape of the cell at each volume. Neither includes the change of frequency that the phonons' own amplitudes bring.

### Polymorph S5

The structure (P1, 37 atoms) was taken from DFT and relaxed again in the learned potential, since phonons need a structure at rest in the forces that are used. Its volume went from 14.418 to 14.344 Å³ per atom, a change of −0.5%, and the furthest that an atom moved within the cell was 0.103 Å. The conventional cell is then a = 8.093, b = 8.363 and c = 8.616 Å, with α = 97.0°, β = 105.6° and γ = 105.0°.

The force constants come from moving each of the 37 atoms of the primitive cell by ±0.02 Å along three axes, in a supercell of 3367 atoms whose shortest repeat is 36.8 Å. On a mesh of 8×8×8 wave vectors, which avoids Γ, the frequencies reach 39.52 THz and average 14.74 THz. The lowest is 0.25 THz, so none is imaginary.

The mesh's modes are spread as follows, per atom of the crystal. Each mode is divided among the elements by their shares of its kinetic energy.

| Frequency (THz) | All | O | S | Yb | Os |
| --- | --- | --- | --- | --- | --- |
| 0.00 to 1.32 | 0.0529 | 0.0150 | 0.0084 | 0.0086 | 0.0209 |
| 1.32 to 2.64 | 0.1915 | 0.0632 | 0.0263 | 0.0434 | 0.0587 |
| 2.64 to 3.95 | 0.2338 | 0.1084 | 0.0319 | 0.0499 | 0.0436 |
| 3.95 to 5.27 | 0.2704 | 0.1692 | 0.0437 | 0.0280 | 0.0295 |
| 5.27 to 6.59 | 0.2219 | 0.1462 | 0.0348 | 0.0159 | 0.0249 |
| 6.59 to 7.91 | 0.2046 | 0.1269 | 0.0535 | 0.0091 | 0.0152 |
| 7.91 to 9.22 | 0.1900 | 0.1348 | 0.0303 | 0.0034 | 0.0214 |
| 9.22 to 10.54 | 0.0943 | 0.0676 | 0.0150 | 0.0020 | 0.0096 |
| 10.54 to 11.86 | 0.0541 | 0.0250 | 0.0221 | 0.0002 | 0.0068 |
| 11.86 to 13.18 | 0.1031 | 0.0998 | 0.0023 | 0.0001 | 0.0009 |
| 13.18 to 14.49 | 0.1125 | 0.0801 | 0.0271 | 0.0001 | 0.0052 |
| 14.49 to 15.81 | 0.1357 | 0.1239 | 0.0106 | 0.0003 | 0.0009 |
| 15.81 to 17.13 | 0.0541 | 0.0204 | 0.0316 | 0.0003 | 0.0018 |
| 17.13 to 18.45 | 0.1042 | 0.0753 | 0.0283 | 0.0002 | 0.0005 |
| 18.45 to 19.76 | 0.1909 | 0.1335 | 0.0563 | 0.0004 | 0.0007 |
| 19.76 to 21.08 | 0.1374 | 0.1015 | 0.0344 | 0.0002 | 0.0013 |
| 25.03 to 26.35 | 0.0270 | 0.0255 | 0.0004 | 0.0000 | 0.0011 |
| 28.99 to 30.31 | 0.0811 | 0.0634 | 0.0176 | 0.0000 | 0.0001 |
| 30.31 to 31.62 | 0.1091 | 0.0871 | 0.0218 | 0.0000 | 0.0001 |
| 31.62 to 32.94 | 0.1110 | 0.0849 | 0.0260 | 0.0000 | 0.0001 |
| 32.94 to 34.26 | 0.0503 | 0.0331 | 0.0171 | 0.0000 | 0.0000 |
| 34.26 to 35.58 | 0.1130 | 0.0691 | 0.0439 | 0.0000 | 0.0000 |
| 35.58 to 36.89 | 0.0664 | 0.0387 | 0.0276 | 0.0000 | 0.0000 |
| 36.89 to 38.21 | 0.0368 | 0.0210 | 0.0158 | 0.0000 | 0.0000 |
| 38.21 to 39.53 | 0.0541 | 0.0321 | 0.0219 | 0.0000 | 0.0000 |

#### Heat capacity and entropy

With x = hν/kT, a mode adds k·x²eˣ/(eˣ − 1)² to the heat capacity, k[x/(eˣ − 1) − ln(1 − e⁻ˣ)] to the entropy, and hν/2 + kT ln(1 − e⁻ˣ) to the free energy. These are averaged over the mesh, and given per atom. The mean square frequency is 343.60 THz², which corresponds to a Debye temperature of (h/k)·√(5⟨ν²⟩/3) = 1148 K.

| T (K) | Free energy (meV) | Energy (meV) | Entropy (k) | Cv (k) | Cv (J/(g K)) |
| --- | --- | --- | --- | --- | --- |
| 0 | 91.46 | 91.46 | 0.0000 | 0.0000 | 0.0000 |
| 30 | 91.39 | 91.61 | 0.0823 | 0.1781 | 0.0352 |
| 40 | 91.29 | 91.81 | 0.1483 | 0.2875 | 0.0568 |
| 50 | 91.13 | 92.10 | 0.2247 | 0.4013 | 0.0793 |
| 75 | 90.42 | 93.27 | 0.4397 | 0.6720 | 0.1327 |
| 100 | 89.23 | 94.97 | 0.6657 | 0.9035 | 0.1785 |
| 125 | 87.56 | 97.13 | 0.8890 | 1.0999 | 0.2173 |
| 150 | 85.41 | 99.69 | 1.1049 | 1.2700 | 0.2509 |
| 200 | 79.76 | 105.79 | 1.5106 | 1.5528 | 0.3068 |
| 250 | 72.44 | 112.99 | 1.8823 | 1.7799 | 0.3516 |
| 300 | 63.58 | 121.07 | 2.2238 | 1.9661 | 0.3884 |
| 350 | 53.31 | 129.89 | 2.5388 | 2.1200 | 0.4188 |
| 400 | 41.74 | 139.31 | 2.8305 | 2.2474 | 0.4440 |
| 450 | 28.95 | 149.22 | 3.1015 | 2.3529 | 0.4648 |
| 500 | 15.04 | 159.55 | 3.3541 | 2.4402 | 0.4821 |
| 600 | −15.88 | 181.19 | 3.8115 | 2.5733 | 0.5083 |
| 700 | −50.50 | 203.79 | 4.2156 | 2.6668 | 0.5268 |
| 800 | −88.41 | 227.08 | 4.5763 | 2.7340 | 0.5401 |
| 900 | −129.27 | 250.86 | 4.9013 | 2.7835 | 0.5499 |
| 1000 | −172.79 | 275.01 | 5.1966 | 2.8208 | 0.5572 |

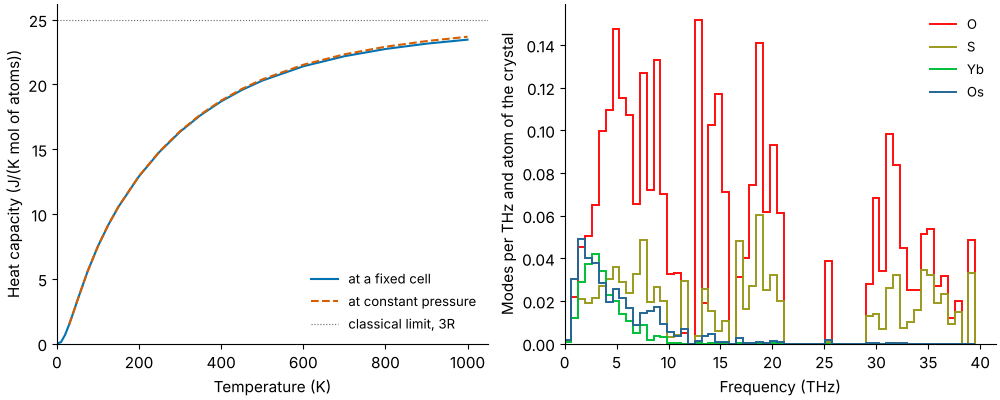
The lattice's heat capacity in S5 (left), and the density of the phonons from which it comes, divided among the elements by their shares of each mode's kinetic energy (right).

#### Stiffness

The cell was strained by ±0.6% in each of the six Voigt directions, with shears as engineering strains, and its atoms were relaxed each time. x, y and z are the Cartesian axes in which the conventional cell's unit vectors are a = (1.000, 0.003, 0.000), b = (−0.263, 0.965, 0.003), c = (−0.268, −0.201, 0.942). Stresses are in GPa, and positive in tension.

| Strain | xx | yy | zz | yz | xz | xy | Energy (meV/atom) | Largest shift (Å) |
| --- | --- | --- | --- | --- | --- | --- | --- | --- |
| +xx | 0.625 | 0.314 | 0.216 | −0.068 | 0.090 | −0.037 | 0.170 | 0.022 |
| −xx | −0.645 | −0.326 | −0.226 | 0.074 | −0.085 | 0.041 | 0.172 | 0.023 |
| +yy | 0.315 | 0.659 | 0.229 | −0.014 | 0.063 | 0.012 | 0.177 | 0.023 |
| −yy | −0.322 | −0.651 | −0.238 | 0.011 | −0.067 | −0.007 | 0.176 | 0.026 |
| +zz | 0.218 | 0.229 | 0.373 | −0.054 | 0.042 | 0.000 | 0.100 | 0.031 |
| −zz | −0.223 | −0.236 | −0.379 | 0.051 | −0.038 | −0.002 | 0.103 | 0.032 |
| +yz | −0.071 | −0.011 | −0.053 | 0.185 | 0.009 | 0.017 | 0.051 | 0.020 |
| −yz | 0.072 | 0.014 | 0.051 | −0.187 | −0.010 | −0.016 | 0.052 | 0.019 |
| +xz | 0.087 | 0.064 | 0.039 | 0.010 | 0.214 | −0.031 | 0.057 | 0.019 |
| −xz | −0.088 | −0.066 | −0.041 | −0.010 | −0.210 | 0.031 | 0.057 | 0.020 |
| +xy | −0.038 | 0.010 | 0.001 | 0.016 | −0.032 | 0.246 | 0.067 | 0.026 |
| −xy | 0.041 | −0.010 | −0.001 | −0.017 | 0.030 | −0.244 | 0.067 | 0.026 |

Each column of the stiffness is the difference between two such stresses over 0.012. So C₁₁ = (0.625 − (−0.645))/0.012 = 105.8 GPa. Making the matrix symmetric and giving it the relaxed structure's symmetry changes no entry by more than 0.1 GPa.

| C (GPa) | xx | yy | zz | yz | xz | xy |
| --- | --- | --- | --- | --- | --- | --- |
| xx | 105.8 | 53.2 | 36.8 | −11.8 | 14.5 | −6.5 |
| yy | 53.2 | 109.1 | 38.8 | −2.1 | 10.8 | 1.6 |
| zz | 36.8 | 38.8 | 62.7 | −8.7 | 6.7 | 0.2 |
| yz | −11.8 | −2.1 | −8.7 | 31.0 | 1.6 | 2.7 |
| xz | 14.5 | 10.8 | 6.7 | 1.6 | 35.3 | −5.2 |
| xy | −6.5 | 1.6 | 0.2 | 2.7 | −5.2 | 40.8 |

Its least eigenvalue is 24.7 GPa, so it resists every strain. Its inverse is the compliance S, and one over the sum of S's upper left nine entries is the static bulk modulus under even pressure, 48.6 GPa.

#### Grüneisen parameters

The force constants were calculated again in each of the twelve strained cells. A mode with eigenvector e and angular frequency ω then has γᵢ = −⟨e|∂D/∂εᵢ|e⟩/(2ω²) = −∂ln ω/∂εᵢ, where D is the dynamical matrix, and its volume parameter is the mean of γ along x, y and z. The optical modes at Γ are these. Modes within 0.005 THz share their mean. No separate long-range electric term is added to the phonons, so the splitting of longitudinal from transverse optical modes is missing at Γ and rough near it.

| Mode | THz | Mostly | γ xx | γ yy | γ zz | γ volume |
| --- | --- | --- | --- | --- | --- | --- |
| 4 | 1.43 | O 43% | −7.75 | −3.02 | −0.19 | −3.65 |
| 5 | 1.62 | Os 36% | −1.71 | −2.17 | −0.53 | −1.47 |
| 6 | 1.97 | O 34% | 1.25 | 1.09 | 0.34 | 0.90 |
| 7 | 2.27 | O 46% | −1.38 | −0.28 | −1.91 | −1.19 |
| 8 | 2.38 | Yb 41% | 1.08 | 0.14 | −0.08 | 0.38 |
| 9 | 2.48 | O 36% | −0.37 | −0.37 | 0.33 | −0.14 |
| 10 | 2.76 | Os 38% | −0.75 | −1.82 | −0.30 | −0.96 |
| 11 | 3.03 | O 50% | 0.30 | −1.29 | 1.02 | 0.01 |
| 12 | 3.16 | O 49% | 0.20 | 0.76 | −0.17 | 0.26 |
| 13 | 3.19 | O 41% | −0.17 | 0.26 | −0.36 | −0.09 |
| 14 | 3.35 | O 40% | 0.16 | −0.13 | 0.94 | 0.33 |
| 15 | 3.54 | O 54% | −0.47 | 0.33 | 0.06 | −0.03 |
| 16 | 3.68 | O 49% | 0.68 | 0.68 | −0.23 | 0.38 |
| 17 | 3.92 | O 62% | 0.49 | 0.27 | 0.58 | 0.45 |
| 18 | 3.93 | O 52% | 0.95 | 1.03 | 0.75 | 0.91 |
| 19 | 4.03 | O 70% | 0.76 | 0.59 | 0.20 | 0.51 |
| 20 | 4.17 | O 55% | 0.52 | 1.15 | 0.09 | 0.59 |
| 21 | 4.31 | O 54% | 1.01 | −0.07 | 0.39 | 0.44 |
| 22 | 4.52 | O 61% | 0.23 | 0.02 | 0.76 | 0.33 |
| 23 | 4.64 | O 67% | 0.14 | 0.05 | 0.06 | 0.08 |
| 24 | 4.84 | O 69% | 0.37 | 0.69 | 0.14 | 0.40 |
| 25 | 4.89 | O 57% | −0.05 | 0.63 | 0.09 | 0.22 |
| 26 | 4.98 | O 50% | 0.23 | −0.09 | 0.17 | 0.10 |
| 27 | 5.15 | O 56% | 0.64 | 0.87 | 0.38 | 0.63 |
| 28 | 5.21 | O 56% | 0.48 | 0.41 | 0.18 | 0.36 |
| 29 | 5.29 | O 64% | 0.28 | 0.33 | 1.15 | 0.59 |
| 30 | 5.54 | O 56% | 0.40 | 0.54 | −0.23 | 0.24 |
| 31 | 5.75 | O 68% | 1.01 | 0.53 | 0.40 | 0.64 |
| 32 | 5.86 | O 77% | 1.19 | 1.09 | 0.30 | 0.86 |
| 33 | 5.99 | O 58% | 0.48 | 0.31 | 0.52 | 0.43 |
| 34 | 6.21 | O 68% | 1.04 | 1.53 | 1.84 | 1.47 |
| 35 | 6.33 | O 73% | 1.19 | 0.94 | 0.97 | 1.03 |
| 36 | 6.51 | O 68% | 1.37 | 1.04 | 0.95 | 1.12 |
| 37 | 6.81 | O 55% | 0.80 | 0.92 | 0.68 | 0.80 |
| 38 | 7.03 | O 62% | 0.83 | 0.64 | 1.70 | 1.06 |
| 39 | 7.33 | O 83% | 1.17 | 1.65 | 1.20 | 1.34 |
| 40 | 7.40 | O 55% | 1.01 | 1.33 | 1.02 | 1.12 |
| 41 | 7.46 | O 68% | 1.70 | 2.11 | 1.27 | 1.69 |
| 42 | 7.61 | S 52% | 0.84 | 0.58 | 0.72 | 0.71 |
| 43 | 7.82 | O 80% | 1.60 | 1.86 | 1.31 | 1.59 |
| 44 | 7.96 | O 74% | 0.63 | 0.30 | 0.52 | 0.48 |
| 45 | 8.04 | O 60% | 0.66 | 0.66 | 0.42 | 0.58 |
| 46 | 8.29 | O 58% | 0.99 | 0.56 | 0.28 | 0.61 |
| 47 | 8.58 | O 76% | 0.87 | 0.67 | 0.63 | 0.72 |
| 48 | 8.63 | O 81% | 0.46 | 0.81 | 0.17 | 0.48 |
| 49 | 8.90 | O 67% | 0.60 | 0.64 | 0.32 | 0.52 |
| 50 | 9.06 | O 76% | 0.76 | 1.18 | 0.25 | 0.73 |
| 51 | 9.29 | O 70% | 0.84 | 1.41 | 0.30 | 0.85 |
| 52 | 9.41 | O 71% | 0.54 | 1.14 | −0.04 | 0.55 |
| 53 | 9.48 | O 68% | 0.63 | 0.93 | 0.62 | 0.73 |
| 54 | 10.09 | O 80% | 0.53 | 2.45 | −0.08 | 0.97 |
| 55 | 10.85 | O 81% | 1.56 | 1.09 | 1.19 | 1.28 |
| 56 | 11.30 | S 70% | 0.95 | 1.17 | 0.42 | 0.84 |
| 57 | 12.64 | O 98% | 0.14 | 0.20 | 0.42 | 0.25 |
| 58 | 12.69 | O 95% | 0.22 | 0.50 | 0.34 | 0.35 |
| 59 | 13.01 | O 98% | 0.20 | −0.16 | 0.21 | 0.08 |
| 60 | 13.16 | O 97% | 0.47 | 0.38 | 0.26 | 0.37 |
| 61 | 13.70 | S 82% | 0.39 | 0.32 | 0.13 | 0.28 |
| 62 | 13.84 | O 85% | 0.24 | 0.75 | 0.18 | 0.39 |
| 63 | 14.30 | O 92% | 0.19 | 0.39 | 0.20 | 0.26 |
| 64 | 14.51 | O 93% | 0.25 | 0.30 | 0.23 | 0.26 |
| 65 | 14.55 | O 95% | 0.41 | 0.55 | 0.10 | 0.35 |
| 66 | 14.94 | O 95% | 0.22 | 0.46 | 0.25 | 0.31 |
| 67 | 15.08 | O 91% | 0.13 | 0.37 | 0.03 | 0.18 |
| 68 | 15.24 | O 81% | −0.06 | 0.51 | −0.10 | 0.12 |
| 69 | 15.55 | O 92% | 0.48 | 0.99 | 0.56 | 0.67 |
| 70 | 16.80 | O 70% | 0.51 | 0.41 | 0.32 | 0.41 |
| 71 | 17.01 | S 88% | 1.06 | 1.09 | 0.77 | 0.97 |
| 72 | 17.72 | O 71% | 0.09 | −0.12 | 0.17 | 0.05 |
| 73 | 17.79 | O 74% | 0.08 | −0.13 | 0.26 | 0.07 |
| 74 | 18.08 | O 77% | 0.32 | 0.37 | 0.31 | 0.33 |
| 75 | 18.42 | O 66% | 0.23 | 0.08 | 0.33 | 0.22 |
| 76 | 18.68 | O 77% | 0.26 | 0.27 | −0.01 | 0.17 |
| 77 | 18.78 | O 78% | 0.37 | 0.43 | 0.19 | 0.33 |
| 78 | 18.86 | O 70% | 0.36 | 0.55 | 0.08 | 0.33 |
| 79 | 19.01 | O 71% | 0.36 | 0.39 | 0.15 | 0.30 |
| 80 | 19.13 | S 52% | 0.31 | 0.26 | 0.18 | 0.25 |
| 81 | 19.52 | O 73% | 0.03 | −0.01 | 0.06 | 0.03 |
| 82 | 19.75 | O 73% | 0.32 | 0.15 | 0.43 | 0.30 |
| 83 | 19.83 | O 74% | 0.21 | 0.82 | 0.30 | 0.45 |
| 84 | 19.93 | O 77% | 0.43 | 0.44 | 0.33 | 0.40 |
| 85 | 20.16 | O 69% | 0.09 | 0.03 | 0.14 | 0.09 |
| 86 | 20.56 | O 74% | 0.15 | 0.08 | 0.12 | 0.12 |
| 87 | 20.81 | O 75% | 0.29 | 0.43 | 0.35 | 0.36 |
| 88 | 25.39 | O 95% | 0.52 | 1.16 | 0.28 | 0.65 |
| 89 | 29.13 | O 66% | 0.68 | 0.38 | 0.44 | 0.50 |
| 90 | 30.09 | O 83% | −0.02 | −0.01 | 0.09 | 0.02 |
| 91 | 30.20 | O 82% | −0.05 | 0.21 | −0.12 | 0.01 |
| 92 | 30.56 | O 83% | 0.40 | 0.27 | 0.41 | 0.36 |
| 93 | 31.00 | O 75% | 0.40 | 0.53 | −0.09 | 0.28 |
| 94 | 31.21 | O 77% | 0.20 | 0.26 | 0.11 | 0.19 |
| 95 | 31.50 | O 90% | 0.30 | 0.27 | 0.00 | 0.19 |
| 96 | 31.61 | O 64% | 0.42 | 0.45 | 0.40 | 0.42 |
| 97 | 31.79 | O 71% | 0.36 | 0.13 | 0.19 | 0.22 |
| 98 | 32.15 | O 78% | 0.50 | 0.34 | 0.15 | 0.33 |
| 99 | 32.70 | O 91% | 0.35 | 0.22 | 0.38 | 0.32 |
| 100 | 33.00 | O 70% | 0.29 | −0.10 | 0.47 | 0.22 |
| 101 | 33.70 | O 62% | 0.36 | 0.25 | 0.20 | 0.27 |
| 102 | 34.45 | O 60% | 0.41 | 0.06 | 0.43 | 0.30 |
| 103 | 34.65 | O 62% | 0.43 | 0.25 | 0.21 | 0.30 |
| 104 | 35.14 | O 65% | 0.43 | 0.36 | 0.37 | 0.39 |
| 105 | 35.33 | O 58% | 0.38 | 0.29 | 0.33 | 0.33 |
| 106 | 35.94 | O 56% | 0.44 | 0.15 | 0.35 | 0.31 |
| 107 | 36.46 | O 59% | 0.37 | 0.34 | 0.32 | 0.34 |
| 108 | 36.82 | O 62% | 0.32 | 0.26 | 0.21 | 0.26 |
| 109 | 37.15 | O 56% | 0.38 | 0.48 | 0.23 | 0.36 |
| 110 | 39.29 | O 60% | 0.31 | 0.26 | 0.22 | 0.26 |
| 111 | 39.36 | O 59% | 0.28 | 0.40 | 0.21 | 0.30 |

Over the whole mesh, with the branches numbered by frequency at each wave vector:

| Branch | Range (THz) | Mean γ | Its standard deviation | Heat capacity at 300 K (k) | Mostly |
| --- | --- | --- | --- | --- | --- |
| 1 | 0.25 to 1.34 | −2.00 | 1.38 | 0.998 | Os 38% |
| 2 | 0.28 to 1.45 | −0.49 | 1.03 | 0.997 | Os 39% |
| 3 | 0.47 to 1.61 | −1.07 | 1.26 | 0.996 | Os 39% |
| 4 | 1.28 to 1.83 | −0.87 | 1.06 | 0.995 | Os 34% |
| 5 | 1.59 to 2.00 | −0.70 | 0.73 | 0.993 | Os 32% |
| 6 | 1.79 to 2.15 | −0.33 | 0.60 | 0.992 | O 33% |
| 7 | 1.96 to 2.32 | −0.22 | 0.59 | 0.990 | O 37% |
| 8 | 2.19 to 2.56 | −0.03 | 0.42 | 0.988 | O 35% |
| 9 | 2.37 to 2.71 | 0.11 | 0.35 | 0.986 | O 32% |
| 10 | 2.50 to 2.85 | 0.14 | 0.34 | 0.984 | O 34% |
| 11 | 2.79 to 3.05 | 0.21 | 0.24 | 0.982 | O 36% |
| 12 | 2.90 to 3.22 | 0.16 | 0.22 | 0.980 | O 43% |
| 13 | 3.09 to 3.36 | 0.18 | 0.27 | 0.978 | O 43% |
| 14 | 3.22 to 3.47 | 0.32 | 0.29 | 0.976 | O 46% |
| 15 | 3.36 to 3.62 | 0.32 | 0.18 | 0.974 | O 46% |
| 16 | 3.57 to 3.79 | 0.36 | 0.13 | 0.972 | O 52% |
| 17 | 3.72 to 3.95 | 0.39 | 0.16 | 0.970 | O 60% |
| 18 | 3.82 to 4.03 | 0.43 | 0.19 | 0.968 | O 62% |
| 19 | 3.95 to 4.15 | 0.38 | 0.23 | 0.966 | O 63% |
| 20 | 4.10 to 4.33 | 0.42 | 0.15 | 0.963 | O 57% |
| 21 | 4.23 to 4.46 | 0.33 | 0.17 | 0.961 | O 62% |
| 22 | 4.39 to 4.59 | 0.41 | 0.13 | 0.958 | O 59% |
| 23 | 4.52 to 4.76 | 0.35 | 0.14 | 0.955 | O 63% |
| 24 | 4.71 to 4.86 | 0.26 | 0.18 | 0.953 | O 62% |
| 25 | 4.81 to 4.93 | 0.09 | 0.17 | 0.951 | O 69% |
| 26 | 4.89 to 5.06 | 0.34 | 0.19 | 0.949 | O 67% |
| 27 | 5.06 to 5.23 | 0.47 | 0.12 | 0.945 | O 64% |
| 28 | 5.16 to 5.36 | 0.48 | 0.10 | 0.943 | O 60% |
| 29 | 5.29 to 5.50 | 0.43 | 0.14 | 0.940 | O 53% |
| 30 | 5.50 to 5.65 | 0.42 | 0.23 | 0.936 | O 65% |
| 31 | 5.63 to 5.77 | 0.55 | 0.22 | 0.934 | O 69% |
| 32 | 5.75 to 5.93 | 0.76 | 0.15 | 0.930 | O 71% |
| 33 | 5.90 to 6.10 | 0.63 | 0.16 | 0.927 | O 63% |
| 34 | 6.14 to 6.35 | 1.09 | 0.11 | 0.920 | O 69% |
| 35 | 6.33 to 6.43 | 1.18 | 0.09 | 0.918 | O 72% |
| 36 | 6.46 to 6.62 | 1.13 | 0.18 | 0.913 | O 65% |
| 37 | 6.69 to 6.95 | 0.84 | 0.08 | 0.907 | O 52% |
| 38 | 6.98 to 7.18 | 1.06 | 0.13 | 0.899 | O 61% |
| 39 | 7.14 to 7.34 | 1.25 | 0.19 | 0.895 | O 65% |
| 40 | 7.26 to 7.46 | 1.18 | 0.16 | 0.892 | O 64% |
| 41 | 7.41 to 7.62 | 1.32 | 0.15 | 0.888 | O 65% |
| 42 | 7.60 to 7.77 | 1.20 | 0.24 | 0.883 | O 62% |
| 43 | 7.73 to 7.85 | 1.31 | 0.22 | 0.880 | O 64% |
| 44 | 7.82 to 8.02 | 0.79 | 0.23 | 0.877 | O 63% |
| 45 | 7.97 to 8.19 | 0.42 | 0.12 | 0.872 | O 72% |
| 46 | 8.29 to 8.37 | 0.54 | 0.05 | 0.864 | O 61% |
| 47 | 8.53 to 8.64 | 0.70 | 0.06 | 0.856 | O 76% |
| 48 | 8.62 to 8.77 | 0.60 | 0.06 | 0.853 | O 77% |
| 49 | 8.76 to 8.97 | 0.60 | 0.11 | 0.848 | O 69% |
| 50 | 8.92 to 9.06 | 0.87 | 0.15 | 0.844 | O 74% |
| 51 | 9.10 to 9.30 | 0.74 | 0.08 | 0.837 | O 71% |
| 52 | 9.39 to 9.53 | 0.74 | 0.08 | 0.829 | O 68% |
| 53 | 9.48 to 9.66 | 0.56 | 0.08 | 0.825 | O 68% |
| 54 | 10.08 to 10.27 | 0.83 | 0.06 | 0.806 | O 79% |
| 55 | 10.84 to 10.90 | 1.28 | 0.01 | 0.782 | O 81% |
| 56 | 11.25 to 11.30 | 0.83 | 0.01 | 0.768 | S 72% |
| 57 | 12.59 to 12.65 | 0.26 | 0.02 | 0.720 | O 98% |
| 58 | 12.68 to 12.73 | 0.34 | 0.03 | 0.717 | O 95% |
| 59 | 12.98 to 13.04 | 0.12 | 0.02 | 0.705 | O 98% |
| 60 | 13.15 to 13.19 | 0.38 | 0.02 | 0.700 | O 97% |
| 61 | 13.66 to 13.75 | 0.30 | 0.01 | 0.680 | S 63% |
| 62 | 13.85 to 14.04 | 0.32 | 0.03 | 0.670 | O 69% |
| 63 | 14.17 to 14.30 | 0.30 | 0.03 | 0.660 | O 89% |
| 64 | 14.42 to 14.51 | 0.24 | 0.01 | 0.652 | O 93% |
| 65 | 14.54 to 14.58 | 0.34 | 0.01 | 0.648 | O 97% |
| 66 | 14.91 to 15.01 | 0.31 | 0.02 | 0.633 | O 95% |
| 67 | 15.07 to 15.15 | 0.15 | 0.03 | 0.628 | O 93% |
| 68 | 15.21 to 15.28 | 0.12 | 0.03 | 0.623 | O 80% |
| 69 | 15.45 to 15.54 | 0.72 | 0.03 | 0.614 | O 92% |
| 70 | 16.80 to 16.85 | 0.42 | 0.01 | 0.565 | O 70% |
| 71 | 17.00 to 17.06 | 0.97 | 0.02 | 0.558 | S 88% |
| 72 | 17.72 to 17.76 | 0.05 | 0.01 | 0.532 | O 70% |
| 73 | 17.77 to 17.82 | 0.09 | 0.01 | 0.530 | O 74% |
| 74 | 18.08 to 18.16 | 0.33 | 0.00 | 0.519 | O 78% |
| 75 | 18.41 to 18.46 | 0.22 | 0.00 | 0.507 | O 67% |
| 76 | 18.67 to 18.71 | 0.18 | 0.01 | 0.499 | O 78% |
| 77 | 18.77 to 18.83 | 0.34 | 0.01 | 0.495 | O 76% |
| 78 | 18.82 to 18.90 | 0.31 | 0.01 | 0.492 | O 72% |
| 79 | 19.00 to 19.03 | 0.28 | 0.01 | 0.487 | O 66% |
| 80 | 19.04 to 19.14 | 0.28 | 0.02 | 0.485 | O 54% |
| 81 | 19.52 to 19.55 | 0.04 | 0.02 | 0.469 | O 71% |
| 82 | 19.69 to 19.78 | 0.30 | 0.00 | 0.463 | O 74% |
| 83 | 19.83 to 19.92 | 0.42 | 0.01 | 0.458 | O 73% |
| 84 | 19.93 to 20.06 | 0.39 | 0.03 | 0.454 | O 77% |
| 85 | 20.15 to 20.21 | 0.11 | 0.03 | 0.448 | O 70% |
| 86 | 20.54 to 20.60 | 0.11 | 0.01 | 0.435 | O 74% |
| 87 | 20.81 to 20.87 | 0.36 | 0.00 | 0.426 | O 75% |
| 88 | 25.35 to 25.51 | 0.65 | 0.01 | 0.293 | O 95% |
| 89 | 29.10 to 29.49 | 0.49 | 0.01 | 0.207 | O 68% |
| 90 | 30.08 to 30.13 | 0.04 | 0.01 | 0.191 | O 85% |
| 91 | 30.20 to 30.28 | 0.01 | 0.02 | 0.189 | O 81% |
| 92 | 30.50 to 30.61 | 0.36 | 0.01 | 0.183 | O 83% |
| 93 | 31.01 to 31.18 | 0.25 | 0.03 | 0.173 | O 76% |
| 94 | 31.20 to 31.34 | 0.24 | 0.02 | 0.171 | O 74% |
| 95 | 31.39 to 31.50 | 0.22 | 0.01 | 0.168 | O 87% |
| 96 | 31.62 to 31.78 | 0.36 | 0.04 | 0.164 | O 67% |
| 97 | 31.78 to 32.16 | 0.26 | 0.04 | 0.159 | O 73% |
| 98 | 32.11 to 32.38 | 0.28 | 0.06 | 0.156 | O 76% |
| 99 | 32.61 to 32.79 | 0.31 | 0.01 | 0.148 | O 88% |
| 100 | 32.91 to 33.23 | 0.26 | 0.02 | 0.143 | O 72% |
| 101 | 33.69 to 34.01 | 0.27 | 0.01 | 0.132 | O 62% |
| 102 | 34.45 to 34.69 | 0.32 | 0.04 | 0.122 | O 60% |
| 103 | 34.67 to 34.87 | 0.30 | 0.04 | 0.119 | O 60% |
| 104 | 34.89 to 35.28 | 0.30 | 0.04 | 0.117 | O 61% |
| 105 | 35.34 to 35.49 | 0.35 | 0.01 | 0.112 | O 64% |
| 106 | 35.53 to 35.94 | 0.35 | 0.02 | 0.109 | O 60% |
| 107 | 36.11 to 36.49 | 0.35 | 0.02 | 0.102 | O 58% |
| 108 | 36.62 to 37.12 | 0.33 | 0.02 | 0.096 | O 57% |
| 109 | 37.16 to 38.08 | 0.30 | 0.02 | 0.087 | O 57% |
| 110 | 39.14 to 39.29 | 0.29 | 0.01 | 0.075 | O 59% |
| 111 | 39.35 to 39.52 | 0.28 | 0.01 | 0.073 | O 60% |

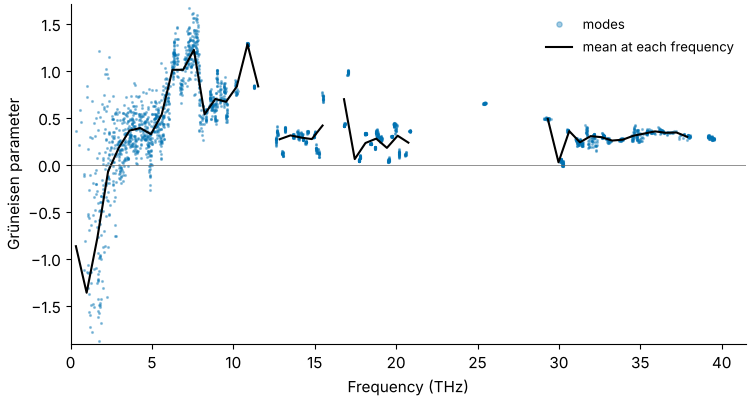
The volume Grüneisen parameters of 2,500 modes of S5 picked at random from the mesh, of which 21 lie outside the plot. A positive one softens as the crystal swells. Modes with a negative one hold 10.9% of the heat capacity at 300 K.

#### Expansion to first order

Warming at a fixed cell builds up a thermal pressure, positive in compression, whose slope with temperature is Σ c·γᵢ/V over the modes, where c is a mode's heat capacity. Letting the cell yield turns that into α = S·Σ c·γ/V. At 300 K, Cv = 1.9661 k per atom and V = 14.344 Å³ per atom, so Cv/V = 1.8924 MPa/K.

| Direction | γ, weighted by heat capacity | Thermal pressure's slope (MPa/K) | α (10⁻⁶/K) |
| --- | --- | --- | --- |
| xx | 0.350 | 0.663 | 3.36 |
| yy | 0.428 | 0.809 | 3.74 |
| zz | 0.350 | 0.662 | 8.99 |
| yz | 0.133 | 0.252 | 13.30 |
| xz | −0.037 | −0.070 | −7.98 |
| xy | −0.138 | −0.261 | −7.93 |

The first three add up to a volume coefficient of 16.1×10⁻⁶/K, and the shears are engineering strains. The tensor's principal values are −1.2, 1.3, 16.0×10⁻⁶/K. Zero-point motion alone swells the static cell by 0.65% in volume. The heat capacity at constant pressure adds T·V·α·C·α, which is 0.0054 k per atom at 300 K.

| T (K) | γ = αBV/Cv | α along a (10⁻⁶/K) | along b | along c | α volume | Volume over the static one (%) | Cp (J/(K mol of atoms)) |
| --- | --- | --- | --- | --- | --- | --- | --- |
| 30 | 0.080 | −0.81 | −0.26 | 1.54 | 0.28 | 0.652 | 1.481 |
| 40 | 0.171 | −0.68 | −0.07 | 2.11 | 0.98 | 0.653 | 2.391 |
| 50 | 0.239 | −0.44 | 0.21 | 2.63 | 1.90 | 0.654 | 3.338 |
| 75 | 0.346 | 0.32 | 1.11 | 3.79 | 4.61 | 0.662 | 5.590 |
| 100 | 0.399 | 1.01 | 2.04 | 4.70 | 7.14 | 0.677 | 7.518 |
| 125 | 0.422 | 1.56 | 2.86 | 5.37 | 9.19 | 0.698 | 9.155 |
| 150 | 0.431 | 1.98 | 3.54 | 5.87 | 10.83 | 0.723 | 10.573 |
| 200 | 0.430 | 2.58 | 4.56 | 6.58 | 13.21 | 0.783 | 12.934 |
| 250 | 0.422 | 3.00 | 5.26 | 7.07 | 14.86 | 0.854 | 14.832 |
| 300 | 0.413 | 3.33 | 5.77 | 7.44 | 16.09 | 0.931 | 16.391 |
| 350 | 0.406 | 3.60 | 6.14 | 7.73 | 17.04 | 1.014 | 17.683 |
| 400 | 0.400 | 3.82 | 6.42 | 7.97 | 17.79 | 1.101 | 18.755 |
| 450 | 0.395 | 4.01 | 6.64 | 8.17 | 18.40 | 1.192 | 19.645 |
| 500 | 0.391 | 4.16 | 6.81 | 8.33 | 18.90 | 1.285 | 20.384 |
| 600 | 0.386 | 4.40 | 7.06 | 8.58 | 19.64 | 1.478 | 21.516 |
| 700 | 0.382 | 4.56 | 7.23 | 8.76 | 20.15 | 1.677 | 22.320 |
| 800 | 0.379 | 4.68 | 7.35 | 8.89 | 20.51 | 1.880 | 22.905 |
| 900 | 0.377 | 4.77 | 7.43 | 8.98 | 20.78 | 2.087 | 23.342 |
| 1000 | 0.376 | 4.84 | 7.49 | 9.06 | 20.98 | 2.296 | 23.678 |

Under 30 K the mesh is too coarse for the few modes that count.

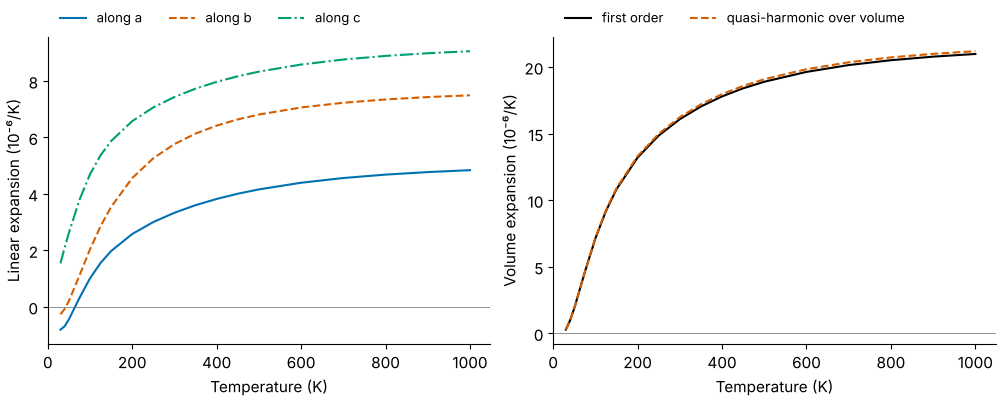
The coefficients of thermal expansion of S5, along the conventional cell's axes to first order (left) and of its volume (right). The quasi-harmonic curve ends where its least free energy leaves the volumes in the fit, or at 1,000 K.

#### The quasi-harmonic approximation over volume

At each of these volumes the cell's shape and the atoms were relaxed in the static potential, and the phonons were calculated again. Energies are in meV per atom, the static one being measured from the static minimum.

| Change (%) | Volume (Å³/atom) | Static energy | Static pressure (GPa) | Lowest mode (THz) | Mean (THz) | Phonons' free energy at 0 K | 300 K | 600 K | 900 K | In the fit |
| --- | --- | --- | --- | --- | --- | --- | --- | --- | --- | --- |
| −3.5 | 13.842 | 2.89 | 1.920 | 0.23 | 14.914 | 92.52 | 65.08 | −13.51 | −125.93 | yes |
| −2.0 | 14.057 | 0.91 | 1.044 | 0.25 | 14.838 | 92.05 | 64.42 | −14.55 | −127.39 | yes |
| −1.0 | 14.200 | 0.22 | 0.504 | 0.26 | 14.789 | 91.74 | 64.00 | −15.23 | −128.35 | yes |
| 0.0 | 14.344 | 0.00 | 0.000 | 0.25 | 14.743 | 91.46 | 63.58 | −15.88 | −129.27 | yes |
| 1.0 | 14.487 | 0.21 | −0.469 | 0.26 | 14.698 | 91.18 | 63.18 | −16.51 | −130.16 | yes |
| 2.0 | 14.631 | 0.83 | −0.900 | 0.24 | 14.655 | 90.91 | 62.79 | −17.15 | −131.06 | yes |
| 3.5 | 14.846 | 2.43 | −1.484 | 0.24 | 14.595 | 90.54 | 62.27 | −17.97 | −132.23 | yes |
| 5.0 | 15.061 | 4.79 | −2.023 | 0.24 | 14.537 | 90.18 | 61.75 | −18.80 | −133.40 | yes |
| 7.0 | 15.348 | 9.03 | −2.703 | 0.22 | 14.460 | 89.70 | 61.07 | −19.89 | −134.95 | yes |
| 9.5 | 15.707 | 16.00 | −3.519 | 0.22 | 14.363 | 89.10 | 60.21 | −21.26 | −136.89 | yes |

The static energy is fitted by a third-order Birch–Murnaghan curve, which gives the calculated pressures within 0.08 GPa, and the phonons' free energy by a parabola, which misses it at 300 K by at most 0.032 meV per atom. Their sum F is least at the equilibrium volume. There B = V·∂²F/∂V², α = (∂s/∂V)/B with s the entropy, and Cp = Cv + T·V·B·α².

| T (K) | Volume (Å³/atom) | B (GPa) | α volume (10⁻⁶/K) | The same to first order | Cp (J/(K mol of atoms)) |
| --- | --- | --- | --- | --- | --- |
| 0 | 14.4428 | 47.0 | 0.0 | 0.0 | 0.000 |
| 50 | 14.4432 | 47.0 | 1.9 | 1.9 | 3.350 |
| 75 | 14.4446 | 47.0 | 4.6 | 4.6 | 5.609 |
| 100 | 14.4465 | 47.0 | 7.2 | 7.1 | 7.539 |
| 125 | 14.4497 | 47.0 | 9.3 | 9.2 | 9.175 |
| 150 | 14.4530 | 46.9 | 10.9 | 10.8 | 10.592 |
| 200 | 14.4619 | 46.9 | 13.3 | 13.2 | 12.950 |
| 250 | 14.4721 | 46.8 | 15.0 | 14.9 | 14.846 |
| 300 | 14.4838 | 46.7 | 16.2 | 16.1 | 16.403 |
| 350 | 14.4959 | 46.6 | 17.2 | 17.0 | 17.693 |
| 400 | 14.5085 | 46.5 | 18.0 | 17.8 | 18.763 |
| 450 | 14.5215 | 46.3 | 18.6 | 18.4 | 19.650 |
| 500 | 14.5355 | 46.2 | 19.1 | 18.9 | 20.386 |
| 600 | 14.5640 | 46.0 | 19.8 | 19.6 | 21.513 |
| 700 | 14.5933 | 45.8 | 20.4 | 20.1 | 22.310 |
| 800 | 14.6232 | 45.5 | 20.7 | 20.5 | 22.888 |
| 900 | 14.6535 | 45.3 | 21.0 | 20.8 | 23.319 |
| 1000 | 14.6847 | 45.1 | 21.2 | 21.0 | 23.648 |

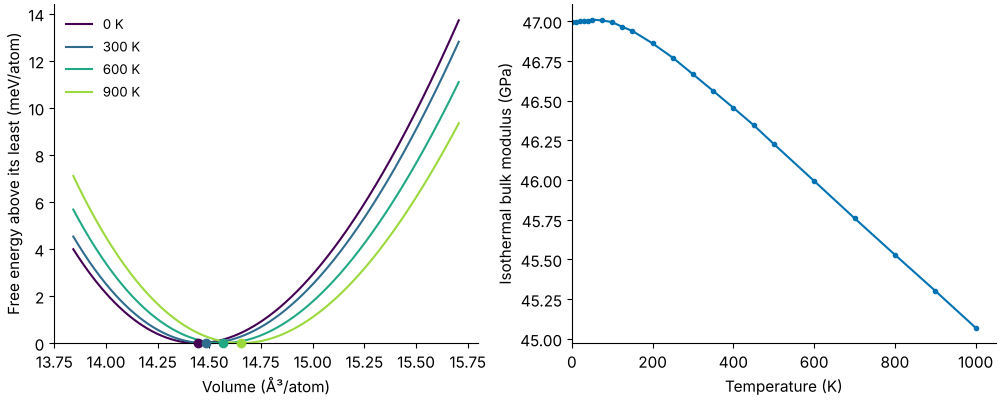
The fitted quasi-harmonic free energy of S5 against volume, each curve measured from its own lowest value, with a dot on each minimum that lies inside the range (left). The bulk modulus is the curvature at the minimum (right).

#### Error bars

The first-order calculation was repeated with a supercell of 1184 atoms, a mesh of 6×6×6 and strains of ±1.0%. Its lowest mode is 0.37 THz. At 300 K the two runs give the following.

| Run | α along a (10⁻⁶/K) | along b | along c | α volume | γ = αBV/Cv | Static B (GPa) | Cp (J/(K mol of atoms)) | Entropy (J/(K mol of atoms)) |
| --- | --- | --- | --- | --- | --- | --- | --- | --- |
| Main | 3.33 | 5.77 | 7.44 | 16.09 | 0.41 | 48.63 | 16.39 | 18.49 |
| Repeated | 3.71 | 5.35 | 7.51 | 16.24 | 0.42 | 48.64 | 16.39 | 18.49 |

The fit over volume was repeated without an outer volume.

| Fit | B (GPa) | α volume (10⁻⁶/K) |
| --- | --- | --- |
| All volumes | 46.67 | 16.23 |
| Without the smallest | 45.86 | 16.43 |
| Without the largest | 47.09 | 16.10 |

| Value | Source | Arithmetic | Change |
| --- | --- | --- | --- |
| Volume expansion, first order (10⁻⁶/K) | supercell, mesh and strain | 16.24 − 16.09 | 0.15 |
| Volume expansion, first order (10⁻⁶/K) | the two theories | 16.23 − 16.09 | 0.14 |
| Volume expansion, quasi-harmonic over volume (10⁻⁶/K) | the two theories | 16.09 − 16.23 | −0.14 |
| Volume expansion, quasi-harmonic over volume (10⁻⁶/K) | the fit's range | 16.43 − 16.23 | 0.20 |
| Grüneisen parameter, αBV/Cv | supercell, mesh and strain | 0.42 − 0.41 | 0.01 |
| Grüneisen parameter, αBV/Cv | the two theories | 0.14 × 0.0257, which is BV/Cv in 10⁶ K | 0.00 |
| Cp (J/(K mol of atoms)) | supercell, mesh and strain | 16.39 − 16.39 | 0.00 |
| Cp (J/(K mol of atoms)) | the expansion's bar | 2 × 0.21/18.51 × 0.04, which is Cp − Cv; 18.51 is the sum of the principal expansions without their signs | 0.00 |
| Vibrational entropy (J/(K mol of atoms)) | supercell, mesh and strain | 18.49 − 18.49 | 0.00 |
| Static bulk modulus (GPa) | supercell, mesh and strain | 48.64 − 48.63 | 0.01 |
| Bulk modulus, quasi-harmonic over volume (GPa) | the fit's range | 45.86 − 46.67 | −0.81 |

A value's bar is the root of the sum of the squares of its changes, and at least one in the last place that is printed.

### The polymorph's values

| At 300 K | Value | Error bar | The bar covers |
| --- | --- | --- | --- |
| Volume expansion, first order (10⁻⁶/K) | 16.1 | ±0.2 | supercell, mesh and strain; the two theories |
| Volume expansion, quasi-harmonic over volume (10⁻⁶/K) | 16.2 | ±0.2 | the two theories; the fit's range |
| Grüneisen parameter, αBV/Cv | 0.41 | ±0.01 | supercell, mesh and strain; the two theories |
| Cp (J/(K mol of atoms)) | 16.39 | ±0.01 | supercell, mesh and strain; the expansion's bar |
| Vibrational entropy (J/(K mol of atoms)) | 18.49 | ±0.01 | supercell, mesh and strain |
| Static bulk modulus (GPa) | 48.6 | ±0.1 | supercell, mesh and strain |
| Bulk modulus, quasi-harmonic over volume (GPa) | 46.7 | ±0.8 | the fit's range |
| Cp (J/(g K)) | 0.389 | ±0.001 | supercell, mesh and strain; the expansion's bar |
| Debye temperature of the hot limit, from the mean square frequency (K) | 1148 | not calculated | nothing |

The linear expansion of S5 at 300 K, to first order and in 10⁻⁶/K, is:

| Run | Along a | Along b | Along c | Least principal value | Middle | Greatest |
| --- | --- | --- | --- | --- | --- | --- |
| Main | 3.3 | 5.8 | 7.4 | −1.2 | 1.3 | 16.0 |
| Repeated with other settings | 3.7 | 5.4 | 7.5 | −1.7 | 1.7 | 16.2 |

No bar covers anharmonicity beyond the quasi-harmonic level or the functional's error. The potential has no spins, so magnetic order, its heat capacity and its coupling to the lattice are left out. No separate long-range electric term is added to the phonons, so the splitting of longitudinal from transverse optical modes is missing at Γ and rough near it. Values above room temperature assume that the phase survives. The electrons' heat capacity is left out.

## Thermal conductivity of the lattice of polymorph S5

The phonons here are calculated in the learned interatomic potential that was used for the structure search.

Phonons carry heat in two ways. Each mode travels as a particle until it is scattered, which gives κ = Σ c·v·v·τ/V from its heat capacity c, group velocity v and lifetime τ. Where branches lie closer together than their widths, heat also passes between them like a wave. That second part, the coherence, comes from the terms of the Green–Kubo formula that join two different branches at one wave vector, each weighted by a Lorentzian of their difference in frequency with the sum of their widths. It is negligible in simple crystals, but its share grows with temperature, and it can dominate in large or soft cells. Both need the modes' widths, and so the cubic part of the energy.

### Polymorph S5

The structure (37 atoms in the primitive cell) is at rest in the potential, and its harmonic constants come from a supercell of 3367 atoms.

#### How anharmonic it is

Six supercells were drawn at each temperature from the harmonic phonons' own distribution of displacements, with zero-point motion and without modes under 0.3 THz. The measure is the rms of the force that the harmonic constants miss, over the rms of the whole force. The test's supercell is smaller than the phonons', and has harmonic constants of its own. Perturbation theory is taken here to be rough where that passes 0.4.

| T (K) | All atoms | O | S | Yb | Os |
| --- | --- | --- | --- | --- | --- |
| 100 | 0.188 | 0.195 | 0.181 | 0.189 | 0.166 |
| 300 | 0.250 | 0.279 | 0.220 | 0.266 | 0.198 |
| 600 | 0.337 | 0.382 | 0.278 | 0.385 | 0.264 |

#### Third-order force constants

Each atom of the primitive cell was moved by ±0.03 Å along each axis, together with each atom within 5.42 Å of it, in a supercell of 148 atoms. That took 63,396 supercells. From the force F on a third atom, Φ = −[F(+,+) − F(+,−) − F(−,+) + F(−,−)]/(4h²), where h is the step. The constants were kept for the 42,433 ordered sets of three atoms, the first in the primitive cell, that all lie within that range of one another. They should not depend on the order of the three, and averaging over the orders changed them by 0.30%. They should also sum to zero over any one atom, since moving the whole crystal costs nothing. The cut-off breaks that rule slightly, and restoring it changed them by 0.72%.

#### Widths

A mode decays into two others, or merges with one, at a rate given by the golden rule, and its width is that rate over 2π. The sum runs over a mesh of 125 wave vectors, of which 63 are distinct, with tetrahedra for the conservation of energy. Natural isotopes add a width that doesn't depend on temperature. Widths here are full widths in THz, and a lifetime is τ = 1/(2π × width). These are the optical modes at Γ. The rule fails for a mode that is wider than its frequency, and overstates the isotopes' width in a flat branch. No separate long-range electric term is added to the phonons, so the splitting of longitudinal from transverse optical modes is missing at Γ and rough near it.

| Mode | THz | Width at 100 K | 300 K | 600 K | From isotopes | Lifetime at 300 K (ps) |
| --- | --- | --- | --- | --- | --- | --- |
| 4 | 1.43 | 0.0265 | 0.0986 | 0.2035 | 0.0000 | 1.61 |
| 5 | 1.62 | 0.0106 | 0.0399 | 0.0820 | 0.0001 | 3.98 |
| 6 | 1.97 | 0.0271 | 0.0953 | 0.1955 | 0.0001 | 1.67 |
| 7 | 2.27 | 0.0343 | 0.1225 | 0.2509 | 0.0000 | 1.30 |
| 8 | 2.38 | 0.0234 | 0.0842 | 0.1721 | 0.0002 | 1.89 |
| 9 | 2.48 | 0.0236 | 0.0855 | 0.1774 | 0.0000 | 1.86 |
| 10 | 2.76 | 0.0149 | 0.0529 | 0.1081 | 0.0003 | 2.99 |
| 11 | 3.03 | 0.0456 | 0.1543 | 0.3136 | 0.0000 | 1.03 |
| 12 | 3.16 | 0.0254 | 0.0902 | 0.1846 | 0.0001 | 1.76 |
| 13 | 3.19 | 0.0297 | 0.1105 | 0.2279 | 0.0003 | 1.44 |
| 14 | 3.35 | 0.0245 | 0.0916 | 0.1900 | 0.0007 | 1.73 |
| 15 | 3.54 | 0.0267 | 0.0954 | 0.1960 | 0.0002 | 1.66 |
| 16 | 3.68 | 0.0381 | 0.1592 | 0.3408 | 0.0004 | 0.997 |
| 17 | 3.92 | 0.0338 | 0.1212 | 0.2486 | 0.0003 | 1.31 |
| 18 | 3.93 | 0.0524 | 0.1759 | 0.3577 | 0.0006 | 0.902 |
| 19 | 4.03 | 0.0552 | 0.1886 | 0.3858 | 0.0005 | 0.842 |
| 20 | 4.17 | 0.0354 | 0.1260 | 0.2590 | 0.0004 | 1.26 |
| 21 | 4.31 | 0.0839 | 0.2758 | 0.5608 | 0.0003 | 0.576 |
| 22 | 4.52 | 0.0376 | 0.1330 | 0.2730 | 0.0005 | 1.19 |
| 23 | 4.64 | 0.0297 | 0.1035 | 0.2140 | 0.0004 | 1.53 |
| 24 | 4.84 | 0.0390 | 0.1288 | 0.2621 | 0.0002 | 1.23 |
| 25 | 4.89 | 0.0372 | 0.1300 | 0.2676 | 0.0005 | 1.22 |
| 26 | 4.98 | 0.0349 | 0.1213 | 0.2497 | 0.0022 | 1.29 |
| 27 | 5.15 | 0.0252 | 0.0863 | 0.1766 | 0.0007 | 1.83 |
| 28 | 5.21 | 0.0379 | 0.1242 | 0.2525 | 0.0006 | 1.28 |
| 29 | 5.29 | 0.0448 | 0.1494 | 0.3060 | 0.0006 | 1.06 |
| 30 | 5.54 | 0.0387 | 0.1358 | 0.2798 | 0.0005 | 1.17 |
| 31 | 5.75 | 0.0398 | 0.1319 | 0.2699 | 0.0000 | 1.21 |
| 32 | 5.86 | 0.0604 | 0.1848 | 0.3753 | 0.0012 | 0.856 |
| 33 | 5.99 | 0.0712 | 0.2235 | 0.4562 | 0.0012 | 0.708 |
| 34 | 6.21 | 0.0579 | 0.1943 | 0.3976 | 0.0004 | 0.817 |
| 35 | 6.33 | 0.0513 | 0.1597 | 0.3238 | 0.0000 | 0.996 |
| 36 | 6.51 | 0.0597 | 0.2243 | 0.4712 | 0.0009 | 0.707 |
| 37 | 6.81 | 0.0700 | 0.2012 | 0.4028 | 0.0068 | 0.765 |
| 38 | 7.03 | 0.0770 | 0.2286 | 0.4616 | 0.0025 | 0.689 |
| 39 | 7.33 | 0.0713 | 0.2144 | 0.4358 | 0.0012 | 0.738 |
| 40 | 7.40 | 0.0617 | 0.1891 | 0.3860 | 0.0017 | 0.834 |
| 41 | 7.46 | 0.0665 | 0.1929 | 0.3874 | 0.0010 | 0.821 |
| 42 | 7.61 | 0.0715 | 0.2027 | 0.4074 | 0.0007 | 0.782 |
| 43 | 7.82 | 0.0815 | 0.2372 | 0.4782 | 0.0010 | 0.668 |
| 44 | 7.96 | 0.0694 | 0.1968 | 0.3963 | 0.0007 | 0.806 |
| 45 | 8.04 | 0.0716 | 0.1964 | 0.3924 | 0.0020 | 0.802 |
| 46 | 8.29 | 0.0541 | 0.1491 | 0.2991 | 0.0000 | 1.07 |
| 47 | 8.58 | 0.0713 | 0.2018 | 0.4099 | 0.0058 | 0.767 |
| 48 | 8.63 | 0.0813 | 0.2396 | 0.4859 | 0.0006 | 0.663 |
| 49 | 8.90 | 0.0863 | 0.2400 | 0.4825 | 0.0036 | 0.653 |
| 50 | 9.06 | 0.0678 | 0.1959 | 0.3959 | 0.0001 | 0.812 |
| 51 | 9.29 | 0.0764 | 0.2150 | 0.4397 | 0.0017 | 0.735 |
| 52 | 9.41 | 0.0721 | 0.2130 | 0.4527 | 0.0032 | 0.736 |
| 53 | 9.48 | 0.0664 | 0.2111 | 0.4467 | 0.0022 | 0.746 |
| 54 | 10.09 | 0.1271 | 0.3713 | 0.7529 | 0.0000 | 0.429 |
| 55 | 10.85 | 0.1932 | 0.5159 | 1.0277 | 0.0083 | 0.304 |
| 56 | 11.30 | 0.0358 | 0.0954 | 0.1912 | 0.0771 | 0.923 |
| 57 | 12.64 | 0.1328 | 0.3321 | 0.6549 | 0.0322 | 0.437 |
| 58 | 12.69 | 0.0659 | 0.1839 | 0.3786 | 0.0408 | 0.708 |
| 59 | 13.01 | 0.0925 | 0.2377 | 0.4747 | 0.0310 | 0.592 |
| 60 | 13.16 | 0.0923 | 0.2221 | 0.4401 | 0.0542 | 0.576 |
| 61 | 13.70 | 0.0263 | 0.0595 | 0.1160 | 0.3995 | 0.347 |
| 62 | 13.84 | 0.0843 | 0.1983 | 0.3922 | 0.0000 | 0.803 |
| 63 | 14.30 | 0.0605 | 0.1671 | 0.3412 | 0.0000 | 0.952 |
| 64 | 14.51 | 0.0733 | 0.1748 | 0.3441 | 0.0000 | 0.911 |
| 65 | 14.55 | 0.1005 | 0.2268 | 0.4478 | 0.0315 | 0.616 |
| 66 | 14.94 | 0.0477 | 0.1123 | 0.2224 | 0.0158 | 1.24 |
| 67 | 15.08 | 0.0769 | 0.1570 | 0.3013 | 0.0057 | 0.978 |
| 68 | 15.24 | 0.0809 | 0.1612 | 0.3075 | 0.1313 | 0.544 |
| 69 | 15.55 | 0.0765 | 0.1652 | 0.3246 | 0.0000 | 0.964 |
| 70 | 16.80 | 0.0823 | 0.1485 | 0.2751 | 0.0000 | 1.07 |
| 71 | 17.01 | 0.0225 | 0.0486 | 0.0936 | the rule fails | none |
| 72 | 17.72 | 0.0305 | 0.0689 | 0.1371 | 0.0610 | 1.23 |
| 73 | 17.79 | 0.0969 | 0.1961 | 0.3709 | 0.1916 | 0.410 |
| 74 | 18.08 | 0.0297 | 0.0583 | 0.1104 | 0.0000 | 2.73 |
| 75 | 18.42 | 0.0265 | 0.0744 | 0.1618 | 0.1283 | 0.785 |
| 76 | 18.68 | 0.0309 | 0.0621 | 0.1182 | 0.2077 | 0.590 |
| 77 | 18.78 | 0.0529 | 0.1020 | 0.1912 | 0.0554 | 1.01 |
| 78 | 18.86 | 0.0691 | 0.1259 | 0.2335 | 0.0979 | 0.711 |
| 79 | 19.01 | 0.0496 | 0.0961 | 0.1816 | 0.2872 | 0.415 |
| 80 | 19.13 | 0.0640 | 0.1097 | 0.2019 | 0.0681 | 0.895 |
| 81 | 19.52 | 0.0243 | 0.0438 | 0.0815 | 0.0000 | 3.63 |
| 82 | 19.75 | 0.0426 | 0.0917 | 0.1753 | 0.1455 | 0.671 |
| 83 | 19.83 | 0.0666 | 0.2140 | 0.4950 | 0.0000 | 0.744 |
| 84 | 19.93 | 0.0594 | 0.1132 | 0.2134 | 0.0021 | 1.38 |
| 85 | 20.16 | 0.1102 | 0.1988 | 0.3693 | 0.1897 | 0.410 |
| 86 | 20.56 | 0.0946 | 0.1714 | 0.3227 | 0.1468 | 0.500 |
| 87 | 20.81 | 0.0531 | 0.1216 | 0.2543 | 0.0000 | 1.31 |
| 88 | 25.39 | 0.0146 | 0.0421 | 0.0906 | 0.2575 | 0.531 |
| 89 | 29.13 | 0.1283 | 0.2265 | 0.4147 | 0.0794 | 0.520 |
| 90 | 30.09 | 0.0444 | 0.1117 | 0.2252 | 0.1415 | 0.629 |
| 91 | 30.20 | 0.0455 | 0.1061 | 0.2096 | 0.0000 | 1.50 |
| 92 | 30.56 | 0.0191 | 0.0903 | 0.2090 | 0.2891 | 0.419 |
| 93 | 31.00 | 0.0717 | 0.1875 | 0.3755 | 0.0000 | 0.849 |
| 94 | 31.21 | 0.0171 | 0.0590 | 0.1250 | 0.0001 | 2.69 |
| 95 | 31.50 | 0.0292 | 0.0859 | 0.1766 | 0.0000 | 1.85 |
| 96 | 31.61 | 0.0215 | 0.0758 | 0.1624 | 0.0000 | 2.10 |
| 97 | 31.79 | 0.0487 | 0.1666 | 0.3532 | 0.0144 | 0.880 |
| 98 | 32.15 | 0.0644 | 0.1660 | 0.3262 | 0.2042 | 0.430 |
| 99 | 32.70 | 0.0343 | 0.1095 | 0.2286 | 0.0954 | 0.777 |
| 100 | 33.00 | 0.4759 | 0.8331 | 1.4997 | 0.1257 | 0.166 |
| 101 | 33.70 | 0.0597 | 0.1579 | 0.3107 | 0.0289 | 0.852 |
| 102 | 34.45 | 0.1514 | 0.3597 | 0.6878 | 0.0000 | 0.442 |
| 103 | 34.65 | 0.1250 | 0.2704 | 0.5076 | 0.0446 | 0.505 |
| 104 | 35.14 | 0.0843 | 0.1868 | 0.3511 | 0.0187 | 0.775 |
| 105 | 35.33 | 0.0624 | 0.1476 | 0.2814 | 0.0000 | 1.08 |
| 106 | 35.94 | 0.0761 | 0.1620 | 0.3005 | 0.0000 | 0.983 |
| 107 | 36.46 | 0.1072 | 0.2156 | 0.3938 | 0.0146 | 0.691 |
| 108 | 36.82 | 0.1915 | 0.3544 | 0.6318 | 0.0166 | 0.429 |
| 109 | 37.15 | 0.1112 | 0.2144 | 0.3859 | 0.0000 | 0.742 |
| 110 | 39.29 | 0.0995 | 0.1465 | 0.2393 | 0.0250 | 0.928 |
| 111 | 39.36 | 0.0979 | 0.1571 | 0.2654 | 0.0000 | 1.01 |

Over the whole mesh at 300 K, with the branches numbered by frequency and the means weighted by heat capacity:

| Branch | Mean THz | Heat capacity (kJ/(m³ K)) | Mean speed (km/s) | Mean width (THz) | Particle conductivity (mW/(m K)) |
| --- | --- | --- | --- | --- | --- |
| 1 | 0.98 | 25.8 | 1.195 | 0.0327 | 129.2 |
| 2 | 1.18 | 25.7 | 1.281 | 0.0306 | 178.0 |
| 3 | 1.39 | 25.7 | 0.953 | 0.0537 | 71.6 |
| 4 | 1.59 | 25.9 | 0.844 | 0.0534 | 28.3 |
| 5 | 1.78 | 25.8 | 0.777 | 0.0562 | 19.1 |
| 6 | 1.98 | 25.8 | 0.732 | 0.0645 | 15.3 |
| 7 | 2.16 | 25.8 | 0.684 | 0.0816 | 10.7 |
| 8 | 2.35 | 25.7 | 0.687 | 0.0811 | 10.7 |
| 9 | 2.55 | 25.7 | 0.743 | 0.0878 | 11.5 |
| 10 | 2.71 | 25.6 | 0.644 | 0.0948 | 7.8 |
| 11 | 2.92 | 25.5 | 0.642 | 0.1031 | 8.5 |
| 12 | 3.08 | 25.5 | 0.501 | 0.1072 | 4.8 |
| 13 | 3.22 | 25.4 | 0.472 | 0.1074 | 3.7 |
| 14 | 3.35 | 25.4 | 0.458 | 0.1178 | 3.2 |
| 15 | 3.50 | 25.3 | 0.486 | 0.1153 | 3.6 |
| 16 | 3.66 | 25.3 | 0.370 | 0.1167 | 2.1 |
| 17 | 3.81 | 25.2 | 0.424 | 0.1480 | 2.2 |
| 18 | 3.93 | 25.2 | 0.394 | 0.1541 | 1.8 |
| 19 | 4.05 | 25.1 | 0.355 | 0.1642 | 1.3 |
| 20 | 4.21 | 25.1 | 0.418 | 0.1677 | 1.7 |
| 21 | 4.34 | 25.0 | 0.426 | 0.1510 | 1.9 |
| 22 | 4.50 | 24.9 | 0.370 | 0.1307 | 1.7 |
| 23 | 4.66 | 24.8 | 0.346 | 0.1335 | 1.5 |
| 24 | 4.77 | 24.8 | 0.259 | 0.1294 | 0.8 |
| 25 | 4.87 | 24.7 | 0.243 | 0.1386 | 0.7 |
| 26 | 4.97 | 24.7 | 0.264 | 0.1436 | 0.8 |
| 27 | 5.15 | 24.6 | 0.252 | 0.1213 | 0.8 |
| 28 | 5.25 | 24.5 | 0.298 | 0.1307 | 1.2 |
| 29 | 5.41 | 24.4 | 0.336 | 0.1271 | 1.4 |
| 30 | 5.58 | 24.4 | 0.292 | 0.1335 | 1.0 |
| 31 | 5.70 | 24.3 | 0.275 | 0.1452 | 0.8 |
| 32 | 5.84 | 24.2 | 0.255 | 0.1784 | 0.5 |
| 33 | 5.99 | 24.1 | 0.284 | 0.1801 | 0.7 |
| 34 | 6.26 | 23.9 | 0.298 | 0.1829 | 0.7 |
| 35 | 6.38 | 23.9 | 0.178 | 0.1838 | 0.3 |
| 36 | 6.54 | 23.8 | 0.232 | 0.1917 | 0.5 |
| 37 | 6.80 | 23.6 | 0.333 | 0.1845 | 0.9 |
| 38 | 7.08 | 23.4 | 0.275 | 0.2184 | 0.5 |
| 39 | 7.24 | 23.3 | 0.261 | 0.2105 | 0.5 |
| 40 | 7.35 | 23.2 | 0.296 | 0.1931 | 0.8 |
| 41 | 7.52 | 23.1 | 0.328 | 0.2097 | 0.8 |
| 42 | 7.67 | 23.0 | 0.226 | 0.2116 | 0.4 |
| 43 | 7.78 | 22.9 | 0.202 | 0.2165 | 0.3 |
| 44 | 7.91 | 22.8 | 0.268 | 0.2135 | 0.5 |
| 45 | 8.08 | 22.7 | 0.261 | 0.1743 | 0.5 |
| 46 | 8.33 | 22.5 | 0.126 | 0.1362 | 0.2 |
| 47 | 8.59 | 22.3 | 0.154 | 0.2409 | 0.1 |
| 48 | 8.70 | 22.2 | 0.213 | 0.2664 | 0.3 |
| 49 | 8.88 | 22.0 | 0.260 | 0.2580 | 0.4 |
| 50 | 9.00 | 21.9 | 0.193 | 0.2094 | 0.2 |
| 51 | 9.22 | 21.8 | 0.251 | 0.2027 | 0.4 |
| 52 | 9.46 | 21.6 | 0.208 | 0.2268 | 0.3 |
| 53 | 9.58 | 21.5 | 0.237 | 0.1974 | 0.4 |
| 54 | 10.17 | 21.0 | 0.243 | 0.3509 | 0.2 |
| 55 | 10.87 | 20.3 | 0.084 | 0.5408 | 0.0 |
| 56 | 11.28 | 20.0 | 0.067 | 0.5289 | 0.0 |
| 57 | 12.63 | 18.7 | 0.092 | 0.3521 | 0.0 |
| 58 | 12.70 | 18.6 | 0.073 | 0.2227 | 0.0 |
| 59 | 13.02 | 18.3 | 0.077 | 0.2802 | 0.0 |
| 60 | 13.17 | 18.2 | 0.062 | 0.2549 | 0.0 |
| 61 | 13.70 | 17.7 | 0.119 | 0.3277 | 0.1 |
| 62 | 13.98 | 17.4 | 0.213 | 0.2307 | 0.3 |
| 63 | 14.24 | 17.2 | 0.169 | 0.1764 | 0.2 |
| 64 | 14.45 | 17.0 | 0.094 | 0.2141 | 0.0 |
| 65 | 14.56 | 16.9 | 0.059 | 0.2876 | 0.0 |
| 66 | 14.97 | 16.5 | 0.123 | 0.1677 | 0.1 |
| 67 | 15.10 | 16.3 | 0.111 | 0.2641 | 0.0 |
| 68 | 15.24 | 16.2 | 0.087 | 0.1968 | 0.0 |
| 69 | 15.50 | 16.0 | 0.121 | 0.1865 | 0.1 |
| 70 | 16.82 | 14.7 | 0.059 | 0.3562 | 0.0 |
| 71 | 17.03 | 14.5 | 0.094 | the rule fails | 0.0 |
| 72 | 17.74 | 13.8 | 0.050 | 0.2711 | 0.0 |
| 73 | 17.79 | 13.8 | 0.054 | 0.3100 | 0.0 |
| 74 | 18.12 | 13.5 | 0.113 | 0.1475 | 0.1 |
| 75 | 18.43 | 13.2 | 0.057 | 0.3380 | 0.0 |
| 76 | 18.69 | 13.0 | 0.048 | 0.2434 | 0.0 |
| 77 | 18.79 | 12.9 | 0.067 | 0.1747 | 0.0 |
| 78 | 18.87 | 12.8 | 0.091 | 0.2114 | 0.0 |
| 79 | 19.01 | 12.7 | 0.052 | 0.2990 | 0.0 |
| 80 | 19.08 | 12.6 | 0.125 | 0.2564 | 0.0 |
| 81 | 19.54 | 12.2 | 0.047 | 0.4082 | 0.0 |
| 82 | 19.73 | 12.0 | 0.128 | 0.1764 | 0.1 |
| 83 | 19.87 | 11.9 | 0.110 | 0.3136 | 0.0 |
| 84 | 19.99 | 11.8 | 0.154 | 0.1513 | 0.1 |
| 85 | 20.17 | 11.7 | 0.098 | 0.2990 | 0.0 |
| 86 | 20.57 | 11.3 | 0.075 | 0.3814 | 0.0 |
| 87 | 20.84 | 11.1 | 0.065 | 0.3041 | 0.0 |
| 88 | 25.43 | 7.6 | 0.244 | 0.2449 | 0.1 |
| 89 | 29.27 | 5.4 | 0.524 | 0.6550 | 0.2 |
| 90 | 30.11 | 5.0 | 0.063 | 0.5747 | 0.0 |
| 91 | 30.23 | 4.9 | 0.120 | 0.4391 | 0.0 |
| 92 | 30.55 | 4.8 | 0.140 | 0.2839 | 0.0 |
| 93 | 31.10 | 4.5 | 0.219 | 0.2244 | 0.1 |
| 94 | 31.26 | 4.4 | 0.201 | 0.2082 | 0.1 |
| 95 | 31.44 | 4.4 | 0.137 | 0.1758 | 0.0 |
| 96 | 31.69 | 4.3 | 0.254 | 0.2743 | 0.1 |
| 97 | 31.98 | 4.1 | 0.656 | 0.2045 | 0.7 |
| 98 | 32.19 | 4.0 | 0.443 | 0.2912 | 0.3 |
| 99 | 32.71 | 3.8 | 0.269 | 0.2239 | 0.1 |
| 100 | 33.02 | 3.7 | 0.406 | 0.5068 | 0.1 |
| 101 | 33.82 | 3.4 | 0.410 | 0.3402 | 0.1 |
| 102 | 34.58 | 3.2 | 0.378 | 0.4135 | 0.1 |
| 103 | 34.79 | 3.1 | 0.354 | 0.4162 | 0.1 |
| 104 | 35.03 | 3.0 | 0.507 | 0.3406 | 0.1 |
| 105 | 35.42 | 2.9 | 0.230 | 0.3053 | 0.0 |
| 106 | 35.67 | 2.8 | 0.671 | 0.1786 | 0.5 |
| 107 | 36.30 | 2.7 | 0.603 | 0.2670 | 0.2 |
| 108 | 36.84 | 2.5 | 0.809 | 0.2866 | 0.4 |
| 109 | 37.81 | 2.3 | 1.159 | 0.3003 | 0.8 |
| 110 | 39.21 | 1.9 | 0.210 | 0.3765 | 0.0 |
| 111 | 39.45 | 1.9 | 0.255 | 0.4309 | 0.0 |

The heat capacity comes to 1.89 MJ/(m³ K), and the last column to 0.544 W/(m K). The mean mode moves at 0.33 km/s and has a width of 0.20 THz, against a mean spacing between branches of 39.52/111 = 0.36 THz. Weighted by the particle conductivity, the median speed is 1.77 km/s, the median lifetime 7.0 ps and the median mean free path 13 nm.

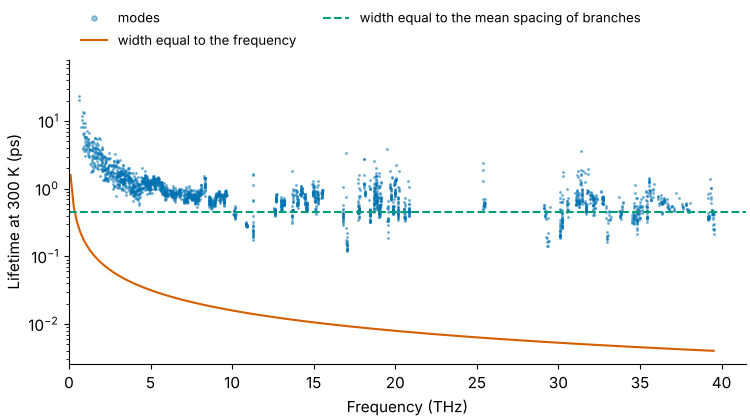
The lifetimes at 300 K of 2,500 modes of S5, picked at random from the mesh's distinct wave vectors. Modes below the dashed line overlap their neighbours, as do some above it where branches crowd. Below the solid line a mode would hardly oscillate, and none of those drawn lies there. The short lifetimes in flat branches from 17.0 THz up are probably artefacts of the rule for isotopes, which fails there.

#### The conductivity

Conductivities are in W/(m K). x, y and z are the Cartesian axes in which the conventional cell's unit vectors are a = (1.000, 0.003, 0.000), b = (−0.263, 0.965, 0.003), c = (−0.268, −0.201, 0.942).

| T (K) | xx | yy | zz | yz | xz | xy | Mean as particles | Mean between branches | Mean in total | Width ÷ frequency, capped at 100%, mean by heat capacity |
| --- | --- | --- | --- | --- | --- | --- | --- | --- | --- | --- |
| 50 | 5.253 | 5.589 | 3.601 | −0.204 | 0.690 | 0.540 | 4.796 | 0.019 | 4.815 | 0.4% |
| 100 | 2.120 | 2.214 | 1.435 | −0.091 | 0.267 | 0.213 | 1.849 | 0.074 | 1.923 | 0.9% |
| 150 | 1.396 | 1.456 | 0.949 | −0.062 | 0.171 | 0.136 | 1.142 | 0.125 | 1.267 | 1.4% |
| 200 | 1.093 | 1.144 | 0.751 | −0.050 | 0.131 | 0.102 | 0.831 | 0.165 | 0.996 | 1.7% |
| 300 | 0.841 | 0.883 | 0.589 | −0.038 | 0.097 | 0.071 | 0.544 | 0.227 | 0.771 | 2.4% |
| 400 | 0.741 | 0.779 | 0.530 | −0.033 | 0.082 | 0.056 | 0.408 | 0.275 | 0.683 | 3.0% |
| 500 | 0.693 | 0.729 | 0.504 | −0.029 | 0.073 | 0.047 | 0.329 | 0.313 | 0.642 | 3.6% |
| 600 | 0.666 | 0.701 | 0.492 | −0.026 | 0.068 | 0.042 | 0.276 | 0.344 | 0.620 | 4.2% |
| 750 | 0.645 | 0.678 | 0.488 | −0.023 | 0.061 | 0.037 | 0.223 | 0.381 | 0.604 | 5.1% |
| 900 | 0.635 | 0.667 | 0.490 | −0.020 | 0.056 | 0.034 | 0.187 | 0.410 | 0.597 | 6.0% |

At 300 K the principal values are 0.546, 0.829 and 0.938, and the terms between branches give 30% of the mean. From 300 to 600 K the mean goes as T to the power −0.31, where particles with a classical heat capacity would give −1. The value at 50 K hangs on few modes, and is the least sure.

With the heat capacity C, the mean conductivity gives the diffusivity κ/C, which sets how fast a change of temperature spreads, and the effusivity √(κC), which sets how much heat a surface takes up.

| T (K) | κ (W/(m K)) | C (MJ/(m³ K)) | Diffusivity (mm²/s) | Effusivity (W √s/(m² K)) |
| --- | --- | --- | --- | --- |
| 100 | 1.92 | 0.869 | 2.21 | 1290 |
| 300 | 0.771 | 1.89 | 0.408 | 1210 |
| 600 | 0.620 | 2.48 | 0.250 | 1240 |

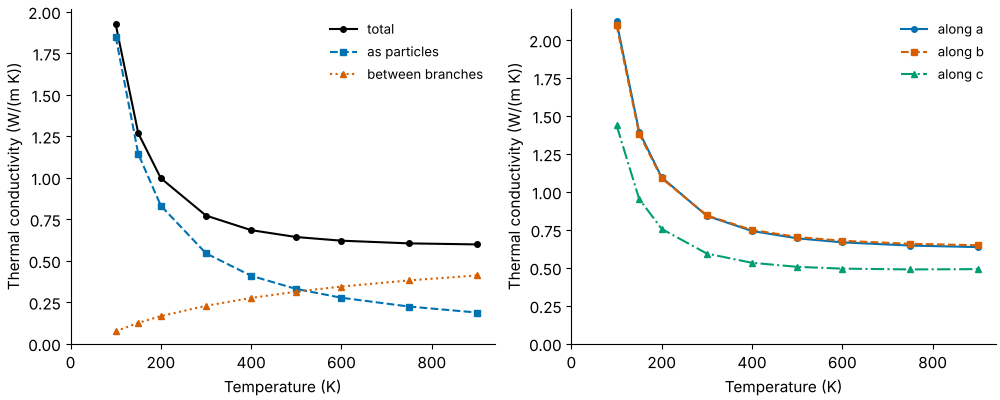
The lattice's thermal conductivity of S5, from the first run (on a mesh, with Lorentzian lines), as the mean over directions with its two parts (left), and in total along the conventional cell's axes (right).

#### Which phonons carry it

| Frequency (THz) | Particle conductivity at 300 K (mW/(m K)) |
| --- | --- |
| 0.00 to 1.98 | 436.1 |
| 1.98 to 3.95 | 75.2 |
| 3.95 to 5.93 | 17.0 |
| 5.93 to 7.91 | 6.4 |
| 7.91 to 9.88 | 3.0 |
| 9.88 to 11.86 | 0.2 |
| 11.86 to 13.83 | 0.1 |
| 13.83 to 15.81 | 0.7 |
| 15.81 to 17.79 | 0.0 |
| 17.79 to 19.76 | 0.3 |
| 19.76 to 21.74 | 0.2 |
| 21.74 to 23.72 | 0.0 |
| 23.72 to 25.69 | 0.1 |
| 25.69 to 27.67 | 0.0 |
| 27.67 to 29.64 | 0.2 |
| 29.64 to 31.62 | 0.2 |
| 31.62 to 33.60 | 1.3 |
| 33.60 to 35.57 | 0.5 |
| 35.57 to 37.55 | 1.2 |
| 37.55 to 39.53 | 0.7 |

| Mean free path up to (nm) | Share of the particle conductivity |
| --- | --- |
| 0.12 | 0.2% |
| 0.24 | 1.2% |
| 0.48 | 4.0% |
| 0.96 | 8.3% |
| 1.9 | 16.2% |
| 3.9 | 27.7% |
| 7.7 | 39.0% |
| 15 | 52.3% |
| 31 | 74.5% |

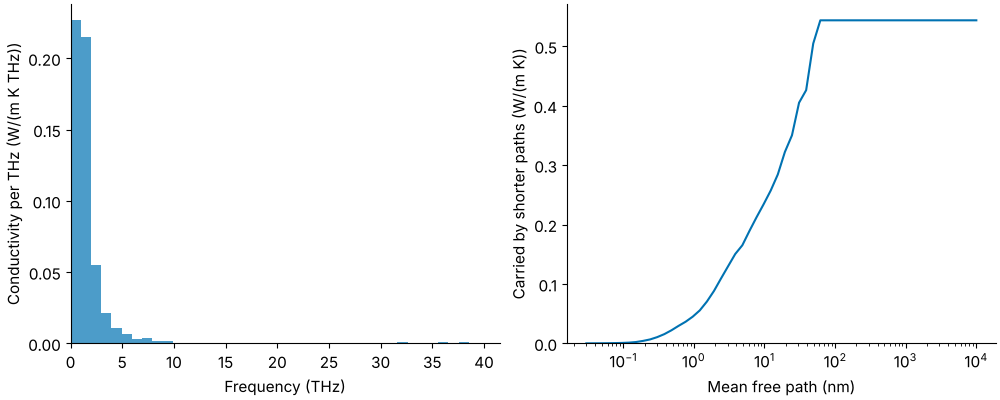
Which phonons of S5 carry the particle part of the conductivity at 300 K, by frequency (left) and accumulated over mean free path (right). Half of it comes from under 1.1 THz, and half from paths shorter than 13 nm.

Walls a distance L apart add a rate of about v/L to each mode. This is the mean conductivity with them, taking the terms between branches as unchanged, beside that of an isotopically pure crystal.

| T (K) | Large crystal | L = 10 nm | L = 30 nm | L = 100 nm | L = 1,000 nm | No isotopes |
| --- | --- | --- | --- | --- | --- | --- |
| 100 | 1.92 | 0.547 | 0.869 | 1.28 | 1.80 | 1.93 |
| 300 | 0.771 | 0.494 | 0.599 | 0.692 | 0.761 | 0.774 |
| 600 | 0.620 | 0.518 | 0.565 | 0.598 | 0.617 | 0.623 |

#### Convergence

At 300 K, as means over directions in W/(m K):

| Run | Wave vectors | Range of the constants (Å) | As particles | Between branches | Total |
| --- | --- | --- | --- | --- | --- |
| Main | 125 | 5.42 | 0.544 | 0.227 | 0.771 |
| Coarser mesh | 48 | 5.42 | 0.432 | 0.231 | 0.664 |
| Coarser mesh and shorter range | 48 | 4.44 | 0.395 | 0.235 | 0.631 |

The runs' differences give an error bar on the mean at 300 K. Where the finer mesh gives more, what a mesh misses is taken to go as its spacing.

| Source | Arithmetic | Change (W/(m K)) |
| --- | --- | --- |
| Mesh, carried on to an endless one | (0.771 − 0.664)/(∛(125/48) − 1) | 0.285 |
| Range of the constants | 0.631 − 0.664 | −0.033 |

The root of the sum of their squares is 0.287 W/(m K).

A finite mesh misses the longest sound waves, and relaxation times treat collisions that keep the crystal momentum as if they resisted the flow. Both tend to make the value too low, and leaving out four-phonon scattering and defects makes it too high.

### The polymorph's values

At 300 K the mean is 0.8 ± 0.3 W/(m K). That bar is the mean's alone, and covers the mesh and the range of the third-order constants, but those constants weren't tested against DFT for S5. It doesn't cover the harmonic supercell's size, four-phonon scattering, the shift of frequencies with temperature or defects, which may matter more.

At 300 K S5 conducts 0.841, 0.844 and 0.593 W/(m K) along its conventional axes a, b and c. Half of its particle part comes from mean free paths under 13 nm, and grains of 30 nm would bring the mean down to 0.599 W/(m K).

In S5 a coarser mesh changes the value at 300 K by −14%, so it isn't converged to better than that. This is the lattice's part alone. If it is a metal, as in the DFT that relaxed it, the electrons carry heat too and scatter the phonons, and both are left out. The potential has no spins, so magnetic order, its heat capacity and its coupling to the lattice are left out. No separate long-range electric term is added to the phonons, so the splitting of longitudinal from transverse optical modes is missing at Γ and rough near it. The values are for a perfect crystal, and assume that the phase survives at each temperature.



## Inelastic neutron scattering of polymorph S5

The phonons here are calculated in the learned interatomic potential that was used for the structure search.

A neutron that creates a phonon loses that phonon's energy, so the scattering at each momentum transfer Q maps the spectrum. For one mode of angular frequency ω and eigenvector e, the strength is |Σ b·exp(−Q·U·Q/2)·(Q·e)/√m|²·(n + 1)·ħ/(2ω). Σ runs over the primitive cell's N atoms, b is the natural element's coherent scattering length in pymatgen's table, U the atom's mean square displacement, m its mass and n the mode's occupation. The dynamical matrix is taken at Q with the atoms' positions in its phases, so e already holds the phase factor through which the atoms interfere. S(Q, E) is the sum of the strengths in an energy bin, averaged over the directions of Q, and divided by N and by the bin's width. Modes under 0.1 THz are left out.

### Polymorph S5

The phonons are the learned potential's, from a supercell of 3367 atoms. In each of 40 shells of Q, 0.25 1/Å thick, 100 vectors were drawn at random. The table gives S(Q, E) in thousandths of fm² per meV and atom, averaged over ranges of Q in 1/Å. Empty rows are skipped. Below the optical modes the scattering comes from few of the vectors, and is the least sure. Warming fills the low modes, but its thermal factor also weakens every one-phonon line, so the warm spectrum can lie under the cold one at high energies.

| Energy (meV) | 20 K, Q 0 to 2 | 20 K, Q 2 to 4 | 20 K, Q 4 to 6 | 20 K, Q 6 to 8 | 20 K, Q 8 to 10 | 300 K, Q 2 to 10 |
| --- | --- | --- | --- | --- | --- | --- |
| 0.0 to 2.6 | 1.1 | 5.6 | 12.9 | 29.9 | 43.0 | 156.7 |
| 2.6 to 5.2 | 3.4 | 31.6 | 67.9 | 136.7 | 201.7 | 429.8 |
| 5.2 to 7.8 | 3.6 | 39.9 | 91.3 | 165.1 | 253.1 | 371.1 |
| 7.8 to 10.5 | 2.6 | 29.4 | 68.9 | 126.6 | 192.0 | 213.6 |
| 10.5 to 13.1 | 2.3 | 24.6 | 61.1 | 107.0 | 173.0 | 150.6 |
| 13.1 to 15.7 | 2.5 | 26.5 | 66.7 | 115.1 | 178.6 | 133.2 |
| 15.7 to 18.3 | 2.6 | 28.5 | 71.0 | 116.2 | 175.5 | 119.3 |
| 18.3 to 20.9 | 2.5 | 25.1 | 65.1 | 108.0 | 163.1 | 101.0 |
| 20.9 to 23.5 | 2.1 | 19.7 | 49.7 | 85.0 | 127.9 | 75.2 |
| 23.5 to 26.2 | 1.5 | 14.9 | 38.1 | 63.8 | 96.4 | 52.8 |
| 26.2 to 28.8 | 1.4 | 10.7 | 29.8 | 47.6 | 76.6 | 39.0 |
| 28.8 to 31.4 | 1.6 | 13.0 | 33.1 | 56.3 | 87.8 | 43.8 |
| 31.4 to 34.0 | 1.6 | 12.4 | 32.2 | 53.1 | 83.6 | 39.6 |
| 34.0 to 36.6 | 1.4 | 9.9 | 25.3 | 40.6 | 64.6 | 29.2 |
| 36.6 to 39.2 | 1.6 | 10.2 | 25.8 | 41.3 | 66.2 | 29.4 |
| 39.2 to 41.8 | 0.6 | 3.5 | 9.6 | 15.6 | 23.3 | 9.8 |
| 41.8 to 44.5 | 0.4 | 2.5 | 5.8 | 10.0 | 17.1 | 7.2 |
| 44.5 to 47.1 | 0.5 | 3.4 | 8.6 | 14.0 | 22.7 | 8.6 |
| 49.7 to 52.3 | 0.4 | 2.3 | 6.1 | 10.9 | 15.3 | 5.4 |
| 52.3 to 54.9 | 1.3 | 6.9 | 18.7 | 33.4 | 46.2 | 16.7 |
| 54.9 to 57.5 | 0.2 | 1.0 | 3.0 | 5.2 | 7.5 | 3.0 |
| 57.5 to 60.2 | 0.9 | 5.4 | 15.5 | 26.7 | 40.5 | 15.4 |
| 60.2 to 62.8 | 1.1 | 5.5 | 15.6 | 28.5 | 41.4 | 14.7 |
| 62.8 to 65.4 | 0.7 | 3.1 | 9.6 | 17.3 | 24.4 | 8.7 |
| 68.0 to 70.6 | 0.3 | 1.4 | 4.6 | 7.9 | 11.7 | 3.9 |
| 73.2 to 75.8 | 0.8 | 3.6 | 11.8 | 19.2 | 29.4 | 10.7 |
| 75.8 to 78.5 | 0.9 | 4.2 | 15.1 | 23.9 | 36.4 | 12.6 |
| 78.5 to 81.1 | 0.6 | 2.7 | 10.0 | 15.5 | 23.7 | 8.2 |
| 81.1 to 83.7 | 0.9 | 4.0 | 14.1 | 23.2 | 33.9 | 12.6 |
| 83.7 to 86.3 | 0.5 | 2.0 | 6.8 | 11.4 | 17.1 | 6.5 |
| 86.3 to 88.9 | 0.0 | 0.0 | 0.0 | 0.0 | 0.0 | 0.0 |
| 104.6 to 107.2 | 0.2 | 1.2 | 3.3 | 5.8 | 9.0 | 3.5 |
| 120.3 to 122.9 | 0.1 | 1.0 | 1.9 | 4.1 | 5.8 | 2.3 |
| 122.9 to 125.5 | 0.5 | 1.6 | 4.5 | 9.7 | 12.9 | 5.0 |
| 125.5 to 128.2 | 0.2 | 0.9 | 2.1 | 4.7 | 6.0 | 2.1 |
| 128.2 to 130.8 | 0.6 | 2.6 | 6.4 | 12.9 | 17.1 | 6.6 |
| 130.8 to 133.4 | 0.4 | 2.4 | 5.2 | 11.4 | 15.0 | 5.6 |
| 133.4 to 136.0 | 0.3 | 0.9 | 2.6 | 5.1 | 7.1 | 2.6 |
| 136.0 to 138.6 | 0.2 | 0.9 | 1.7 | 3.6 | 5.0 | 1.8 |
| 138.6 to 141.2 | 0.1 | 0.9 | 1.4 | 3.1 | 4.2 | 1.6 |
| 141.2 to 143.8 | 0.1 | 1.2 | 1.8 | 4.4 | 5.2 | 2.1 |
| 143.8 to 146.5 | 0.1 | 1.7 | 2.7 | 6.7 | 8.2 | 3.2 |
| 146.5 to 149.1 | 0.1 | 1.3 | 2.2 | 5.1 | 6.3 | 2.6 |
| 149.1 to 151.7 | 0.1 | 0.9 | 1.5 | 3.3 | 4.3 | 1.7 |
| 151.7 to 154.3 | 0.0 | 0.6 | 1.0 | 2.5 | 3.2 | 1.2 |
| 154.3 to 156.9 | 0.0 | 0.4 | 0.6 | 1.6 | 1.9 | 0.8 |
| 156.9 to 159.5 | 0.0 | 0.3 | 0.4 | 0.9 | 1.4 | 0.5 |
| 159.5 to 162.2 | 0.0 | 0.4 | 0.7 | 1.4 | 1.8 | 0.7 |
| 162.2 to 164.8 | 0.1 | 1.1 | 1.6 | 4.0 | 4.9 | 1.8 |

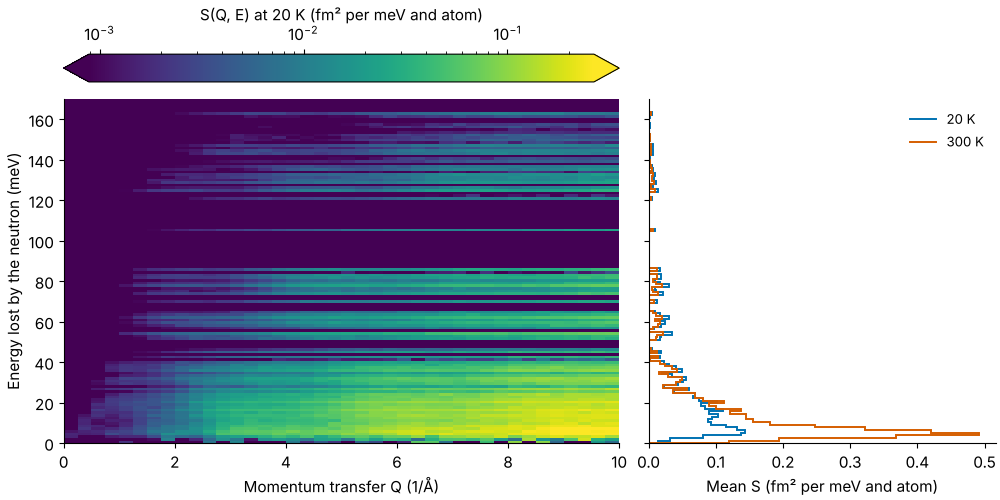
The coherent one-phonon scattering by a powder of S5 at 20 K (left, on a logarithmic scale), and its mean over Q from 2 to 10 1/Å at two temperatures (right). The speckle comes from sampling 100 vectors in each shell of Q.

These are the peaks of the mean spectrum at 20 K. A peak is a bin, 1.31 meV wide, that stands over three combined standard errors above the dip between it and any higher one. The search starts after the first bin that lies wholly above 0.1 THz, and at most the ten highest are listed.

| Energy (meV) | THz | S (fm² per meV and atom) | Standard error of S over ten batches of directions |
| --- | --- | --- | --- |
| 5.9 | 1.42 | 0.1437 | ±0.0031 |
| 13.7 | 3.32 | 0.1031 | ±0.0012 |
| 16.3 | 3.95 | 0.1111 | ±0.0020 |
| 20.3 | 4.90 | 0.1022 | ±0.0013 |
| 26.8 | 6.48 | 0.0597 | ±0.0010 |
| 32.0 | 7.75 | 0.0561 | ±0.0008 |
| 36.0 | 8.70 | 0.0501 | ±0.0009 |
| 54.3 | 13.12 | 0.0342 | ±0.0003 |
| 62.1 | 15.02 | 0.0304 | ±0.0005 |
| 77.8 | 18.81 | 0.0306 | ±0.0002 |

### Limits

The bars cover the sampling alone. Incoherent scattering, absorption, scattering by several phonons and the modes' widths are left out, as is which Q and E an instrument can reach. No separate long-range electric term is added to the phonons, so the splitting of longitudinal from transverse optical modes is missing at Γ and rough near it. The potential has no spins, and magnetic scattering is left out.

## Powder patterns and thermal motion of polymorph S5

DFT here is VASP in r²SCAN+rVV10.

The phonons here are calculated in the learned interatomic potential that was used for the structure search.

A powder pattern is how a laboratory would recognise the phase. The lines' places follow from the cell by Bragg's law, λ = 2d sin θ, and their strengths from the structure factor F = Σ f·exp(−2π² g·U·g)·exp(2πi g·r), summed over the atoms. Here g is the reciprocal vector of length 1/d, r an atom's place, U its tensor of mean square displacements, and f its scattering strength. For X-rays f starts at the atomic number and falls with sin θ/λ, and for neutrons it's a fixed length, which doesn't grow with the atomic number. Both come from standard tables for neutral, natural atoms. The wavelength is set to λ = 1.5406 Å (copper Kα₁) throughout.

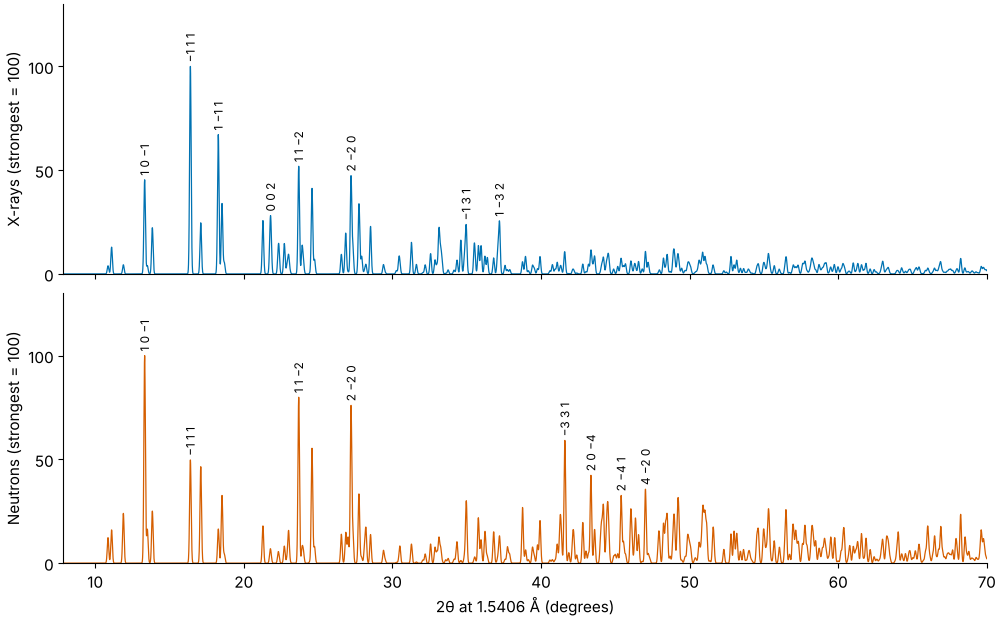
The calculated powder pattern of S5, for X-rays (top) and neutrons (bottom). Lines are given a full width of 0.12°, and some strong peaks are labelled, in the conventional cell of S5, by the reflection that adds the most at their top.

### Polymorph S5

DFT's static cell, in P1, has a = 8.111, b = 8.414 and c = 8.611 Å, with α = 97.2°, β = 105.7° and γ = 105.3°. The thermal strain comes from the learned potential's phonons in twelve strained cells. To first order it is the elastic compliance times Σ E·γ/V, where E is a mode's energy with its zero-point part, γ its Grüneisen tensor and V the volume. At 300 K that gives 0.25%, 0.32% and 0.38% along a, b and c. The cell then has a = 8.132, b = 8.441 and c = 8.644 Å, with α = 96.9°, β = 105.8° and γ = 105.4°, which is 0.9% larger in volume. The fractional coordinates are left as DFT's.

#### Thermal motion

An atom of mass m has U = Σ E·e·e*/(m·ω²), averaged over the mesh's wave vectors and summed over the branches, where E is a mode's energy with its zero-point part and e the atom's part of its eigenvector. These come from the learned potential's harmonic phonons, on a mesh of 8×8×8. A finite mesh misses a little of the longest waves' motion. At 300 K the distinct sites have the following, in Å², with B = 8π²U for the mean.

| Element and Wyckoff letter | x | y | z | Least U | Middle | Greatest | Mean U | B |
| --- | --- | --- | --- | --- | --- | --- | --- | --- |
| O a | 0.9794 | 0.9135 | 0.2438 | 0.0072 | 0.0115 | 0.0212 | 0.0133 | 1.05 |
| O a | 0.4802 | 0.8317 | 0.7592 | 0.0056 | 0.0165 | 0.0259 | 0.0160 | 1.26 |
| O a | 0.9624 | 0.2861 | 0.2853 | 0.0085 | 0.0126 | 0.0242 | 0.0151 | 1.19 |
| O a | 0.0412 | 0.6663 | 0.0034 | 0.0073 | 0.0109 | 0.0193 | 0.0125 | 0.99 |
| O a | 0.2406 | 0.1037 | 0.1117 | 0.0062 | 0.0135 | 0.0425 | 0.0207 | 1.64 |
| O a | 0.0403 | 0.0677 | 0.7825 | 0.0065 | 0.0114 | 0.0138 | 0.0106 | 0.83 |
| O a | 0.4800 | 0.3687 | 0.2121 | 0.0075 | 0.0125 | 0.0172 | 0.0124 | 0.98 |
| O a | 0.6935 | 0.7657 | 0.9689 | 0.0062 | 0.0081 | 0.0153 | 0.0099 | 0.78 |
| O a | 0.6480 | 0.1142 | 0.1472 | 0.0069 | 0.0117 | 0.0170 | 0.0118 | 0.93 |
| O a | 0.7909 | 0.9746 | 0.4047 | 0.0066 | 0.0227 | 0.0234 | 0.0176 | 1.39 |
| O a | 0.3187 | 0.0702 | 0.7166 | 0.0071 | 0.0084 | 0.0153 | 0.0103 | 0.81 |
| O a | 0.0697 | 0.4808 | 0.7794 | 0.0073 | 0.0114 | 0.0202 | 0.0130 | 1.03 |
| O a | 0.9930 | 0.8309 | 0.5046 | 0.0053 | 0.0095 | 0.0232 | 0.0127 | 1.00 |
| O a | 0.1241 | 0.2143 | 0.5833 | 0.0065 | 0.0093 | 0.0142 | 0.0100 | 0.79 |
| O a | 0.1450 | 0.5915 | 0.5134 | 0.0060 | 0.0113 | 0.0137 | 0.0103 | 0.82 |
| O a | 0.3347 | 0.6544 | 0.0004 | 0.0062 | 0.0116 | 0.0172 | 0.0117 | 0.92 |
| O a | 0.7640 | 0.3791 | 0.0699 | 0.0063 | 0.0121 | 0.0283 | 0.0156 | 1.23 |
| O a | 0.4997 | 0.5445 | 0.7420 | 0.0092 | 0.0149 | 0.0216 | 0.0153 | 1.20 |
| O a | 0.8662 | 0.1436 | 0.0056 | 0.0062 | 0.0121 | 0.0176 | 0.0119 | 0.94 |
| O a | 0.3060 | 0.3117 | 0.8752 | 0.0055 | 0.0145 | 0.0184 | 0.0128 | 1.01 |
| O a | 0.7434 | 0.7755 | 0.7114 | 0.0076 | 0.0138 | 0.0259 | 0.0158 | 1.24 |
| O a | 0.3057 | 0.2754 | 0.3871 | 0.0079 | 0.0196 | 0.0474 | 0.0249 | 1.97 |
| O a | 0.7349 | 0.6883 | 0.2716 | 0.0064 | 0.0123 | 0.0400 | 0.0196 | 1.54 |
| O a | 0.1558 | 0.7876 | 0.8106 | 0.0062 | 0.0114 | 0.0148 | 0.0108 | 0.85 |
| S a | 0.1947 | 0.1667 | 0.7470 | 0.0048 | 0.0062 | 0.0080 | 0.0063 | 0.50 |
| S a | 0.1535 | 0.6431 | 0.9005 | 0.0051 | 0.0070 | 0.0077 | 0.0066 | 0.52 |
| S a | 0.3784 | 0.2210 | 0.2634 | 0.0054 | 0.0067 | 0.0155 | 0.0092 | 0.73 |
| S a | 0.6009 | 0.7232 | 0.7845 | 0.0055 | 0.0068 | 0.0124 | 0.0083 | 0.65 |
| S a | 0.8086 | 0.2339 | 0.1250 | 0.0053 | 0.0064 | 0.0090 | 0.0069 | 0.55 |
| S a | 0.8722 | 0.8515 | 0.3473 | 0.0048 | 0.0072 | 0.0087 | 0.0069 | 0.54 |
| S a | 0.3755 | 0.8971 | 0.4203 | 0.0055 | 0.0115 | 0.0130 | 0.0100 | 0.79 |
| S a | 0.7401 | 0.2970 | 0.5387 | 0.0077 | 0.0102 | 0.0214 | 0.0131 | 1.04 |
| Yb a | 0.9797 | 0.9215 | 0.9746 | 0.0052 | 0.0067 | 0.0084 | 0.0068 | 0.53 |
| Yb a | 0.5507 | 0.5148 | 0.0350 | 0.0056 | 0.0058 | 0.0094 | 0.0069 | 0.55 |
| Os a | 0.2424 | 0.8254 | 0.5999 | 0.0045 | 0.0051 | 0.0075 | 0.0057 | 0.45 |
| Os a | 0.0100 | 0.3874 | 0.5239 | 0.0051 | 0.0060 | 0.0116 | 0.0076 | 0.60 |
| Os a | 0.5709 | 0.0698 | 0.3517 | 0.0051 | 0.0073 | 0.0088 | 0.0071 | 0.56 |

| T (K) | Mean U of O | Mean U of S | Mean U of Yb | Mean U of Os |
| --- | --- | --- | --- | --- |
| 0 | 0.0038 | 0.0019 | 0.0010 | 0.0009 |
| 100 | 0.0060 | 0.0035 | 0.0025 | 0.0024 |
| 200 | 0.0098 | 0.0059 | 0.0046 | 0.0046 |
| 300 | 0.0139 | 0.0084 | 0.0068 | 0.0068 |
| 400 | 0.0182 | 0.0110 | 0.0091 | 0.0090 |
| 600 | 0.0268 | 0.0163 | 0.0136 | 0.0135 |
| 900 | 0.0398 | 0.0243 | 0.0203 | 0.0202 |

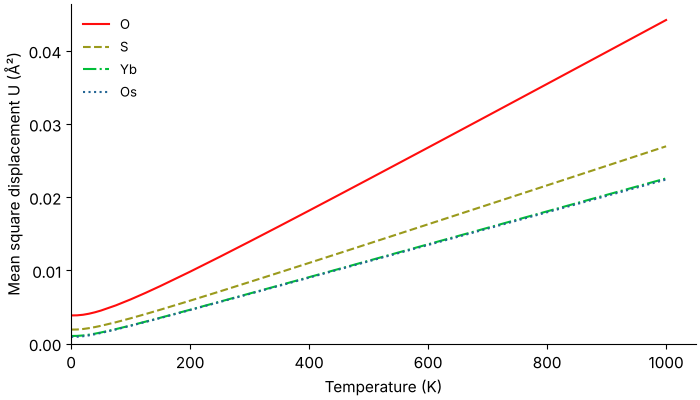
The harmonic mean square displacement along one direction in S5, averaged over directions and over each element's atoms. What remains at 0 K is zero-point motion.

#### The strongest X-ray line, worked through

For −1 1 1, d = 5.3986 Å, so 2θ = 16.41° and sin θ/λ = 0.0926 per Å. Each element's sum is over its atoms in the calculated cell of 37, and holds their phases and thermal factors.

| Element | f (electrons) | Sum, real part | Imaginary part |
| --- | --- | --- | --- |
| O | 7.34 | −0.929 | 0.018 |
| S | 14.40 | 0.984 | 0.501 |
| Yb | 66.38 | 1.855 | −0.504 |
| Os | 72.39 | 1.803 | −0.471 |

Adding f times each sum gives |F| = 267.9 electrons. The line's strength is |F|² times the number of equivalent reflections, 2, times the Lorentz and polarisation factor (1 + cos²2θ)/(sin²θ·cos θ) = 95.3. Neutrons have the same form without the factor 1 + cos²2θ.

#### Lines

From 2θ = 3.1° to 70°, 404 distinct reflections reach 1% of the strongest for X-rays or for neutrons. These are the 150 strongest. Reflections that overlap are listed apart.

| h k l | d (Å) | 2θ (°) | Equivalents | X-ray F (electrons) | X-ray strength (strongest = 100) | Neutron F (fm) | Neutron strength (strongest = 100) |
| --- | --- | --- | --- | --- | --- | --- | --- |
| 0 0 1 | 8.1372 | 10.86 | 2 | 34.9 | 3.9 | 13.5 | 12.3 |
| 0 1 0 | 7.9610 | 11.11 | 2 | 64.7 | 12.9 | 15.8 | 16.0 |
| 1 0 0 | 7.4331 | 11.90 | 2 | 40.7 | 4.4 | 20.7 | 24.0 |
| 1 0 −1 | 6.6377 | 13.33 | 2 | 146.0 | 45.4 | 47.3 | 100.0 |
| 1 −1 0 | 6.5479 | 13.51 | 2 | 43.6 | 3.9 | 19.3 | 16.2 |
| 0 1 −1 | 6.3900 | 13.85 | 2 | 106.3 | 22.3 | 24.6 | 25.1 |
| −1 1 1 | 5.3986 | 16.41 | 2 | 267.9 | 100.0 | 40.9 | 49.7 |
| 0 1 1 | 5.1798 | 17.10 | 2 | 138.8 | 24.6 | 41.2 | 46.4 |
| 1 −1 1 | 4.8484 | 18.28 | 2 | 238.5 | 63.5 | 23.8 | 13.6 |
| 1 0 1 | 4.7833 | 18.53 | 2 | 176.7 | 33.9 | 37.3 | 32.6 |
| 1 0 −2 | 4.1703 | 21.29 | 2 | 177.6 | 25.7 | 31.7 | 17.9 |
| 1 −2 0 | 4.0789 | 21.77 | 2 | 141.8 | 15.6 | 16.8 | 4.8 |
| 0 0 2 | 4.0686 | 21.83 | 2 | 148.2 | 17.0 | 13.7 | 3.2 |
| 0 2 0 | 3.9805 | 22.32 | 2 | 104.8 | 8.1 | 16.8 | 4.6 |
| 0 1 −2 | 3.9713 | 22.37 | 2 | 109.0 | 8.7 | 9.8 | 1.6 |
| 0 2 −1 | 3.9093 | 22.73 | 2 | 143.5 | 14.6 | 22.9 | 8.2 |
| 2 −1 0 | 3.8614 | 23.01 | 2 | 110.9 | 8.5 | 31.6 | 15.3 |
| 1 1 −2 | 3.7516 | 23.70 | 2 | 282.2 | 51.9 | 74.3 | 80.0 |
| 2 0 0 | 3.7165 | 23.92 | 2 | 141.1 | 12.7 | 22.3 | 7.1 |
| 1 1 1 | 3.6172 | 24.59 | 2 | 261.4 | 41.2 | 64.0 | 55.3 |
| −1 2 1 | 3.5925 | 24.76 | 2 | 107.9 | 6.9 | 24.3 | 7.9 |
| 0 1 2 | 3.3526 | 26.57 | 2 | 135.7 | 9.4 | 34.6 | 13.9 |
| 2 0 −2 | 3.3189 | 26.84 | 2 | 137.8 | 9.5 | 18.6 | 3.9 |
| 0 2 1 | 3.3150 | 26.87 | 2 | 149.1 | 11.1 | 31.5 | 11.3 |
| 1 −1 2 | 3.2976 | 27.02 | 2 | 43.4 | 0.9 | 33.1 | 12.4 |
| 2 −2 0 | 3.2739 | 27.22 | 2 | 309.8 | 46.7 | 82.4 | 75.4 |
| 1 2 −1 | 3.2593 | 27.34 | 2 | 161.0 | 12.5 | 35.6 | 14.0 |
| 2 −1 1 | 3.2143 | 27.73 | 2 | 141.4 | 9.4 | 36.1 | 14.0 |
| 2 1 −1 | 3.2111 | 27.76 | 2 | 233.7 | 25.5 | 43.9 | 20.6 |
| −2 1 2 | 3.1905 | 27.94 | 2 | 116.3 | 6.2 | 11.3 | 1.4 |
| 1 0 2 | 3.1699 | 28.13 | 2 | 58.5 | 1.6 | 26.6 | 7.4 |
| −2 2 1 | 3.1596 | 28.22 | 2 | 98.3 | 4.4 | 39.0 | 15.8 |
| 1 2 0 | 3.1262 | 28.53 | 2 | 228.0 | 22.9 | 36.8 | 13.8 |
| 1 2 −2 | 2.9341 | 30.44 | 2 | 128.9 | 6.4 | 5.6 | 0.3 |
| 2 −2 1 | 2.9282 | 30.50 | 2 | 98.0 | 3.7 | 29.9 | 8.0 |
| 1 0 −3 | 2.8571 | 31.28 | 2 | 205.1 | 15.2 | 32.8 | 9.2 |
| 0 1 −3 | 2.7469 | 32.57 | 2 | 171.8 | 9.8 | 34.1 | 9.2 |
| 1 −3 1 | 2.7229 | 32.87 | 2 | 143.1 | 6.7 | 31.1 | 7.5 |
| −3 1 1 | 2.7018 | 33.13 | 2 | 231.9 | 17.2 | 38.5 | 11.4 |
| 0 3 −1 | 2.6925 | 33.25 | 2 | 175.1 | 9.7 | 29.9 | 6.8 |
| 0 2 2 | 2.5899 | 34.61 | 2 | 236.6 | 16.3 | 13.5 | 1.3 |
| 2 −3 0 | 2.5727 | 34.84 | 2 | 153.6 | 6.8 | 19.1 | 2.6 |
| 2 1 1 | 2.5668 | 34.93 | 2 | 178.2 | 9.0 | 25.7 | 4.6 |
| −1 3 1 | 2.5632 | 34.98 | 2 | 244.5 | 17.0 | 62.4 | 27.0 |
| 2 −1 2 | 2.5260 | 35.51 | 2 | 211.5 | 12.3 | 15.4 | 1.6 |
| 2 2 −1 | 2.5076 | 35.78 | 2 | 109.4 | 3.2 | 42.4 | 11.9 |
| −2 1 3 | 2.5068 | 35.79 | 2 | 175.0 | 8.3 | 32.2 | 6.9 |
| 0 2 −3 | 2.4946 | 35.97 | 2 | 213.6 | 12.2 | 38.3 | 9.7 |
| 3 0 0 | 2.4777 | 36.23 | 2 | 158.0 | 6.6 | 23.5 | 3.6 |
| 2 1 −3 | 2.4769 | 36.24 | 2 | 62.5 | 1.0 | 39.2 | 10.0 |
| −2 3 1 | 2.4668 | 36.39 | 2 | 168.3 | 7.4 | 14.2 | 1.3 |
| 2 −3 1 | 2.4396 | 36.81 | 2 | 173.9 | 7.7 | 47.0 | 14.0 |
| 2 2 −2 | 2.4214 | 37.10 | 2 | 173.5 | 7.5 | 12.0 | 0.9 |
| 1 −3 2 | 2.4146 | 37.21 | 2 | 254.8 | 16.1 | 31.5 | 6.2 |
| 1 −1 3 | 2.4141 | 37.22 | 2 | 174.9 | 7.6 | 31.7 | 6.2 |
| 0 3 1 | 2.3818 | 37.74 | 2 | 92.3 | 2.0 | 35.3 | 7.5 |
| 1 0 3 | 2.3216 | 38.76 | 2 | 159.7 | 5.8 | 55.5 | 17.7 |
| −3 2 2 | 2.3210 | 38.77 | 2 | 21.4 | 0.1 | 40.0 | 9.2 |
| 1 3 0 | 2.2836 | 39.43 | 2 | 136.3 | 4.0 | 36.5 | 7.4 |
| 3 1 −2 | 2.2650 | 39.77 | 2 | 109.0 | 2.5 | 39.9 | 8.7 |
| 3 −2 1 | 2.2558 | 39.93 | 2 | 198.8 | 8.4 | 61.2 | 20.5 |
| −3 1 3 | 2.1950 | 41.09 | 2 | 160.3 | 5.1 | 40.9 | 8.7 |
| 1 2 2 | 2.1858 | 41.27 | 2 | 92.0 | 1.7 | 51.1 | 13.4 |
| 3 −3 0 | 2.1826 | 41.33 | 2 | 116.1 | 2.6 | 43.6 | 9.7 |
| 3 1 0 | 2.1805 | 41.38 | 2 | 65.5 | 0.8 | 35.4 | 6.4 |
| 2 2 −3 | 2.1705 | 41.58 | 2 | 180.5 | 6.3 | 59.2 | 17.8 |
| −3 3 1 | 2.1684 | 41.62 | 2 | 165.7 | 5.3 | 94.4 | 45.1 |
| 1 0 −4 | 2.1432 | 42.13 | 2 | 97.1 | 1.8 | 46.1 | 10.5 |
| 1 1 −4 | 2.1394 | 42.21 | 2 | 86.3 | 1.4 | 47.5 | 11.2 |
| 2 1 2 | 2.1106 | 42.81 | 2 | 161.8 | 4.8 | 63.8 | 19.6 |
| 2 0 −4 | 2.0852 | 43.36 | 2 | 251.2 | 11.1 | 94.7 | 42.3 |
| 3 1 −3 | 2.0737 | 43.61 | 2 | 209.5 | 7.6 | 57.5 | 15.4 |
| 1 3 1 | 2.0561 | 44.00 | 2 | 57.0 | 0.6 | 44.5 | 9.1 |
| 0 2 3 | 2.0525 | 44.09 | 2 | 133.5 | 3.0 | 57.7 | 15.3 |
| 1 −3 3 | 2.0482 | 44.18 | 2 | 138.9 | 3.3 | 53.5 | 13.0 |
| 1 3 −3 | 2.0470 | 44.21 | 2 | 169.6 | 4.9 | 57.1 | 14.8 |
| 0 3 2 | 2.0380 | 44.41 | 2 | 144.0 | 3.5 | 52.5 | 12.4 |
| 0 0 4 | 2.0343 | 44.50 | 2 | 145.5 | 3.5 | 63.7 | 18.3 |
| 1 2 −4 | 1.9967 | 45.38 | 2 | 109.5 | 1.9 | 44.6 | 8.6 |
| 2 −4 1 | 1.9961 | 45.40 | 2 | 174.3 | 4.8 | 72.1 | 22.6 |
| 3 −1 2 | 1.9700 | 46.04 | 2 | 111.1 | 1.9 | 64.1 | 17.4 |
| 2 3 −2 | 1.9696 | 46.04 | 2 | 156.9 | 3.8 | 38.3 | 6.2 |
| 1 −4 2 | 1.9663 | 46.13 | 2 | 81.7 | 1.0 | 39.7 | 6.7 |
| 3 2 −2 | 1.9568 | 46.36 | 2 | 102.0 | 1.6 | 63.5 | 16.9 |
| 3 1 1 | 1.9487 | 46.57 | 2 | 188.3 | 5.3 | 51.9 | 11.2 |
| 4 −2 0 | 1.9307 | 47.03 | 2 | 271.8 | 10.8 | 93.3 | 35.6 |
| 2 3 0 | 1.8976 | 47.90 | 2 | 44.4 | 0.3 | 49.5 | 9.7 |
| 3 0 −4 | 1.8950 | 47.97 | 2 | 114.9 | 1.9 | 49.7 | 9.8 |
| 1 −1 4 | 1.8850 | 48.24 | 2 | 186.9 | 4.8 | 48.0 | 9.0 |
| −2 3 3 | 1.8848 | 48.24 | 2 | 141.2 | 2.8 | 50.0 | 9.8 |
| 0 1 4 | 1.8799 | 48.38 | 2 | 138.8 | 2.7 | 66.9 | 17.4 |
| 2 2 −4 | 1.8758 | 48.49 | 2 | 258.6 | 9.2 | 75.3 | 22.0 |
| 3 −4 0 | 1.8611 | 48.90 | 2 | 216.9 | 6.3 | 52.5 | 10.5 |
| 4 0 0 | 1.8583 | 48.98 | 2 | 177.8 | 4.2 | 59.6 | 13.6 |
| 2 −4 2 | 1.8514 | 49.17 | 2 | 148.2 | 2.9 | 46.4 | 8.2 |
| 3 2 −3 | 1.8494 | 49.23 | 2 | 128.9 | 2.2 | 52.2 | 10.3 |
| 0 4 1 | 1.8471 | 49.30 | 2 | 124.9 | 2.1 | 48.8 | 9.0 |
| 4 0 −3 | 1.8274 | 49.86 | 2 | 174.2 | 3.9 | 55.4 | 11.4 |
| 3 1 −4 | 1.8247 | 49.94 | 2 | 168.4 | 3.6 | 40.9 | 6.2 |
| 1 2 3 | 1.8016 | 50.63 | 2 | 200.6 | 5.0 | 47.1 | 8.0 |
| −1 2 4 | 1.7936 | 50.87 | 2 | 218.8 | 5.9 | 61.3 | 13.5 |
| 4 1 −2 | 1.7927 | 50.90 | 2 | 176.4 | 3.8 | 41.3 | 6.1 |
| 0 4 −3 | 1.7912 | 50.94 | 2 | 67.6 | 0.6 | 51.0 | 9.3 |
| 1 4 0 | 1.7881 | 51.04 | 2 | 231.9 | 6.6 | 66.0 | 15.6 |
| 4 −1 1 | 1.7849 | 51.13 | 2 | 109.8 | 1.5 | 59.2 | 12.5 |
| −1 4 2 | 1.7709 | 51.57 | 2 | 168.7 | 3.4 | 50.3 | 8.9 |
| −4 3 2 | 1.7687 | 51.64 | 2 | 93.4 | 1.0 | 42.7 | 6.4 |
| 2 1 3 | 1.7477 | 52.30 | 2 | 115.4 | 1.5 | 44.0 | 6.6 |
| 2 3 1 | 1.7329 | 52.78 | 2 | 272.9 | 8.4 | 64.5 | 14.1 |
| 1 −3 4 | 1.7267 | 52.99 | 2 | 159.4 | 2.8 | 50.9 | 8.7 |
| 0 3 3 | 1.7266 | 52.99 | 2 | 116.3 | 1.5 | 44.7 | 6.7 |
| 1 1 −5 | 1.7213 | 53.17 | 2 | 198.0 | 4.4 | 59.4 | 11.8 |
| 1 −5 1 | 1.6821 | 54.51 | 2 | 130.7 | 1.8 | 45.2 | 6.5 |
| 3 −2 3 | 1.6788 | 54.62 | 2 | 204.0 | 4.3 | 67.7 | 14.6 |
| 3 3 −2 | 1.6692 | 54.97 | 2 | 175.1 | 3.2 | 61.7 | 12.0 |
| 1 −5 0 | 1.6672 | 55.04 | 2 | 186.7 | 3.6 | 50.0 | 7.9 |
| 2 −4 3 | 1.6605 | 55.28 | 2 | 211.1 | 4.5 | 57.8 | 10.5 |
| 4 0 −4 | 1.6594 | 55.32 | 2 | 177.0 | 3.2 | 56.1 | 9.9 |
| 0 4 2 | 1.6575 | 55.39 | 2 | 70.1 | 0.5 | 45.3 | 6.4 |
| 2 −2 4 | 1.6488 | 55.70 | 2 | 186.8 | 3.5 | 53.6 | 8.9 |
| 2 4 −2 | 1.6296 | 56.42 | 2 | 165.2 | 2.6 | 51.9 | 8.2 |
| 1 −5 2 | 1.6280 | 56.48 | 2 | 149.8 | 2.2 | 53.1 | 8.6 |
| 0 0 5 | 1.6274 | 56.50 | 2 | 135.9 | 1.8 | 45.2 | 6.2 |
| 3 −3 3 | 1.6161 | 56.93 | 2 | 137.5 | 1.8 | 63.5 | 12.1 |
| −5 1 2 | 1.6145 | 56.99 | 2 | 152.4 | 2.2 | 49.2 | 7.2 |
| −2 3 4 | 1.6109 | 57.13 | 2 | 151.5 | 2.2 | 50.6 | 7.6 |
| −4 2 4 | 1.5953 | 57.75 | 2 | 160.0 | 2.4 | 61.2 | 11.0 |
| 3 0 3 | 1.5944 | 57.78 | 2 | 202.3 | 3.8 | 50.4 | 7.4 |
| −3 1 5 | 1.5832 | 58.23 | 2 | 205.5 | 3.8 | 46.8 | 6.3 |
| 3 −5 0 | 1.5830 | 58.23 | 2 | 116.0 | 1.2 | 47.9 | 6.6 |
| 3 3 0 | 1.5814 | 58.30 | 2 | 153.0 | 2.1 | 46.0 | 6.1 |
| −3 3 4 | 1.5769 | 58.48 | 2 | 146.3 | 1.9 | 60.3 | 10.4 |
| 5 0 −2 | 1.5659 | 58.94 | 2 | 162.6 | 2.3 | 46.5 | 6.1 |
| 2 3 2 | 1.5458 | 59.78 | 2 | 96.9 | 0.8 | 57.2 | 9.1 |
| 0 1 5 | 1.5334 | 60.31 | 2 | 228.2 | 4.3 | 55.3 | 8.4 |
| 1 −2 5 | 1.5316 | 60.39 | 2 | 113.4 | 1.1 | 65.8 | 11.8 |
| 1 −5 3 | 1.5226 | 60.79 | 2 | 81.4 | 0.5 | 50.8 | 7.0 |
| 0 5 1 | 1.5050 | 61.57 | 2 | 219.7 | 3.8 | 68.1 | 12.3 |
| 3 2 −5 | 1.4984 | 61.87 | 2 | 136.5 | 1.5 | 56.2 | 8.3 |
| −1 2 5 | 1.4923 | 62.15 | 2 | 168.0 | 2.2 | 49.7 | 6.5 |
| −4 4 3 | 1.4749 | 62.97 | 2 | 186.3 | 2.6 | 52.7 | 7.1 |
| 1 5 −3 | 1.4527 | 64.05 | 2 | 124.1 | 1.1 | 72.8 | 13.3 |
| 3 4 −1 | 1.4142 | 66.01 | 2 | 124.0 | 1.1 | 51.1 | 6.3 |
| −5 4 2 | 1.4137 | 66.03 | 2 | 117.3 | 0.9 | 50.4 | 6.1 |
| 2 −2 5 | 1.3975 | 66.90 | 2 | 169.4 | 1.9 | 56.2 | 7.5 |
| 4 3 −1 | 1.3973 | 66.91 | 2 | 182.1 | 2.2 | 62.9 | 9.3 |
| −3 3 5 | 1.3791 | 67.91 | 2 | 107.7 | 0.7 | 62.8 | 9.1 |
| −2 5 3 | 1.3735 | 68.22 | 2 | 200.1 | 2.6 | 77.9 | 13.9 |
| 2 3 3 | 1.3682 | 68.53 | 2 | 176.9 | 2.0 | 59.3 | 8.0 |
| 3 −6 1 | 1.3494 | 69.62 | 2 | 146.6 | 1.3 | 54.3 | 6.6 |

### Limits

Texture, absorption, anomalous scattering and diffuse scattering are left out. The neutron pattern is the nuclei's alone, with no magnetic lines. No separate long-range electric term is added to the phonons, so the splitting of longitudinal from transverse optical modes is missing at Γ and rough near it.

## Local structure and the atoms' vibrations of polymorph S5

The phonons here are calculated in the learned interatomic potential that was used for the structure search.

Total scattering and X-ray absorption fine structure see distances between atoms, blurred by vibration. Neighbours tend to move together, so the blur is less than their separate motions would give. For two atoms joined by the unit vector d, the mean square relative displacement is σ² = d·U₁·d + d·U₂·d − 2⟨(d·u₁)(d·u₂)⟩, where U is an atom's own mean square displacement and the last term is summed over all the phonons with their phases.

### Polymorph S5

The phonons are the learned potential's, from a supercell of 3367 atoms and a mesh of 8×8×8 wave vectors. Distances are those of its static structure, with no thermal expansion.

#### Near contacts

Each row is a set of contacts that symmetry makes equal, in the first shell of its two elements. Two elements are listed if their shortest distance is within 1.25 times the larger of their nearest-neighbour distances. A shell ends at the widest gap in their distances that begins within 1.35 times the shortest. σ² is in Å². The last column is the share of the two atoms' separate motion at 300 K that their moving together removes.

| Pair | Length (Å) | In the primitive cell | σ² at 20 K | σ² at 100 K | σ² at 200 K | σ² at 300 K | σ² at 450 K | σ² at 600 K | Correlation |
| --- | --- | --- | --- | --- | --- | --- | --- | --- | --- |
| S–O | 1.427 | 1 | 0.0012 | 0.0012 | 0.0012 | 0.0012 | 0.0013 | 0.0014 | 94% |
| S–O | 1.440 | 1 | 0.0013 | 0.0013 | 0.0013 | 0.0013 | 0.0013 | 0.0014 | 88% |
| S–O | 1.443 | 1 | 0.0013 | 0.0013 | 0.0013 | 0.0013 | 0.0014 | 0.0015 | 90% |
| S–O | 1.453 | 1 | 0.0013 | 0.0013 | 0.0013 | 0.0014 | 0.0014 | 0.0015 | 89% |
| S–O | 1.455 | 1 | 0.0013 | 0.0013 | 0.0014 | 0.0014 | 0.0015 | 0.0016 | 93% |
| S–O | 1.456 | 1 | 0.0013 | 0.0014 | 0.0014 | 0.0014 | 0.0014 | 0.0016 | 91% |
| S–O | 1.457 | 1 | 0.0014 | 0.0014 | 0.0014 | 0.0014 | 0.0015 | 0.0016 | 91% |
| S–O | 1.458 | 1 | 0.0014 | 0.0014 | 0.0014 | 0.0014 | 0.0015 | 0.0016 | 89% |
| S–O | 1.462 | 1 | 0.0014 | 0.0014 | 0.0014 | 0.0014 | 0.0015 | 0.0016 | 90% |
| S–O | 1.462 | 1 | 0.0014 | 0.0014 | 0.0014 | 0.0014 | 0.0015 | 0.0016 | 89% |
| S–O | 1.463 | 1 | 0.0014 | 0.0014 | 0.0014 | 0.0014 | 0.0015 | 0.0016 | 89% |
| S–O | 1.464 | 1 | 0.0014 | 0.0014 | 0.0014 | 0.0015 | 0.0016 | 0.0017 | 92% |
| S–O | 1.473 | 1 | 0.0014 | 0.0014 | 0.0015 | 0.0015 | 0.0016 | 0.0017 | 90% |
| S–O | 1.477 | 1 | 0.0015 | 0.0015 | 0.0015 | 0.0015 | 0.0017 | 0.0018 | 92% |
| S–O | 1.484 | 1 | 0.0015 | 0.0015 | 0.0015 | 0.0016 | 0.0017 | 0.0018 | 90% |
| S–O | 1.484 | 1 | 0.0015 | 0.0015 | 0.0015 | 0.0015 | 0.0017 | 0.0018 | 86% |
| S–O | 1.488 | 1 | 0.0015 | 0.0016 | 0.0016 | 0.0016 | 0.0018 | 0.0020 | 90% |
| S–O | 1.489 | 1 | 0.0015 | 0.0015 | 0.0015 | 0.0016 | 0.0017 | 0.0019 | 90% |
| S–O | 1.490 | 1 | 0.0015 | 0.0015 | 0.0015 | 0.0015 | 0.0016 | 0.0018 | 90% |
| S–O | 1.496 | 1 | 0.0015 | 0.0015 | 0.0015 | 0.0016 | 0.0017 | 0.0018 | 93% |
| S–O | 1.500 | 1 | 0.0016 | 0.0016 | 0.0017 | 0.0017 | 0.0018 | 0.0021 | 87% |
| S–O | 1.505 | 1 | 0.0016 | 0.0016 | 0.0016 | 0.0017 | 0.0018 | 0.0020 | 87% |
| S–O | 1.511 | 1 | 0.0016 | 0.0016 | 0.0016 | 0.0016 | 0.0018 | 0.0020 | 89% |
| Yb–O | 2.139 | 1 | 0.0021 | 0.0022 | 0.0027 | 0.0033 | 0.0044 | 0.0055 | 73% |
| Yb–O | 2.153 | 1 | 0.0022 | 0.0023 | 0.0029 | 0.0036 | 0.0049 | 0.0062 | 76% |
| Yb–O | 2.192 | 1 | 0.0021 | 0.0023 | 0.0030 | 0.0038 | 0.0051 | 0.0065 | 70% |
| Yb–O | 2.213 | 1 | 0.0023 | 0.0025 | 0.0032 | 0.0041 | 0.0056 | 0.0071 | 69% |
| Yb–O | 2.240 | 1 | 0.0024 | 0.0027 | 0.0034 | 0.0044 | 0.0060 | 0.0077 | 68% |
| Yb–O | 2.248 | 1 | 0.0026 | 0.0029 | 0.0038 | 0.0050 | 0.0069 | 0.0088 | 65% |
| Yb–O | 2.270 | 1 | 0.0027 | 0.0031 | 0.0042 | 0.0055 | 0.0076 | 0.0098 | 65% |
| Yb–O | 2.297 | 1 | 0.0027 | 0.0031 | 0.0043 | 0.0057 | 0.0079 | 0.0102 | 62% |
| Yb–O | 2.299 | 1 | 0.0027 | 0.0032 | 0.0043 | 0.0057 | 0.0080 | 0.0104 | 58% |
| Yb–O | 2.330 | 1 | 0.0033 | 0.0036 | 0.0046 | 0.0060 | 0.0083 | 0.0107 | 66% |
| Yb–O | 2.334 | 1 | 0.0032 | 0.0035 | 0.0045 | 0.0058 | 0.0080 | 0.0103 | 56% |
| Yb–O | 2.345 | 1 | 0.0033 | 0.0036 | 0.0048 | 0.0063 | 0.0087 | 0.0113 | 58% |
| Yb–O | 2.399 | 1 | 0.0043 | 0.0050 | 0.0071 | 0.0096 | 0.0137 | 0.0179 | 54% |
| Yb–O | 2.448 | 1 | 0.0049 | 0.0060 | 0.0089 | 0.0124 | 0.0179 | 0.0235 | 45% |
| Yb–O | 2.666 | 1 | 0.0049 | 0.0076 | 0.0126 | 0.0180 | 0.0263 | 0.0347 | 5% |
| Os–O | 1.800 | 1 | 0.0015 | 0.0015 | 0.0016 | 0.0018 | 0.0021 | 0.0025 | 86% |
| Os–O | 1.888 | 1 | 0.0016 | 0.0017 | 0.0018 | 0.0021 | 0.0026 | 0.0031 | 83% |
| Os–O | 1.989 | 1 | 0.0020 | 0.0020 | 0.0022 | 0.0026 | 0.0033 | 0.0041 | 82% |
| Os–O | 2.002 | 1 | 0.0017 | 0.0018 | 0.0020 | 0.0023 | 0.0030 | 0.0036 | 79% |
| Os–O | 2.034 | 1 | 0.0020 | 0.0020 | 0.0024 | 0.0028 | 0.0037 | 0.0046 | 84% |
| Os–O | 2.034 | 1 | 0.0020 | 0.0020 | 0.0023 | 0.0026 | 0.0034 | 0.0042 | 81% |
| Os–O | 2.043 | 1 | 0.0018 | 0.0019 | 0.0022 | 0.0026 | 0.0033 | 0.0041 | 76% |
| Os–O | 2.071 | 1 | 0.0022 | 0.0022 | 0.0026 | 0.0032 | 0.0041 | 0.0052 | 77% |
| Os–O | 2.102 | 1 | 0.0020 | 0.0022 | 0.0027 | 0.0033 | 0.0044 | 0.0056 | 77% |
| Os–O | 2.106 | 1 | 0.0022 | 0.0023 | 0.0027 | 0.0033 | 0.0044 | 0.0056 | 82% |
| Os–O | 2.134 | 1 | 0.0025 | 0.0027 | 0.0034 | 0.0044 | 0.0060 | 0.0076 | 73% |
| Os–S | 2.119 | 1 | 0.0013 | 0.0013 | 0.0015 | 0.0018 | 0.0023 | 0.0029 | 84% |
| Os–S | 2.173 | 1 | 0.0013 | 0.0014 | 0.0017 | 0.0020 | 0.0027 | 0.0034 | 84% |
| Os–S | 2.177 | 1 | 0.0014 | 0.0015 | 0.0016 | 0.0020 | 0.0026 | 0.0032 | 90% |
| Os–S | 2.210 | 1 | 0.0015 | 0.0016 | 0.0018 | 0.0022 | 0.0029 | 0.0037 | 87% |
| Os–S | 2.292 | 1 | 0.0014 | 0.0015 | 0.0018 | 0.0023 | 0.0031 | 0.0039 | 86% |

Where a shell is narrow, a measurement sees its thermal σ² and the static variance of its lengths added together. By kind, and split at any gap of over 0.2 Å, these are:

| Pair | Contacts in the primitive cell | Mean length (Å) | Static variance (Å²) | Thermal σ² at 20 K (Å²) | At 300 K | Range of lengths (Å) | Range of σ² at 300 K |
| --- | --- | --- | --- | --- | --- | --- | --- |
| S–O | 23 | 1.471 | 0.0005 | 0.0014 | 0.0015 | 1.427 to 1.511 | 0.0012 to 0.0017 |
| Yb–O from 2.14 Å | 14 | 2.279 | 0.0074 | 0.0029 | 0.0058 | 2.139 to 2.448 | 0.0033 to 0.0124 |
| Yb–O from 2.67 Å | 1 | 2.666 | 0.0000 | 0.0049 | 0.0180 | 2.666 to 2.666 | 0.0180 to 0.0180 |
| Os–O | 11 | 2.018 | 0.0089 | 0.0020 | 0.0028 | 1.800 to 2.134 | 0.0018 to 0.0044 |
| Os–S | 5 | 2.194 | 0.0032 | 0.0014 | 0.0020 | 2.119 to 2.292 | 0.0018 to 0.0023 |

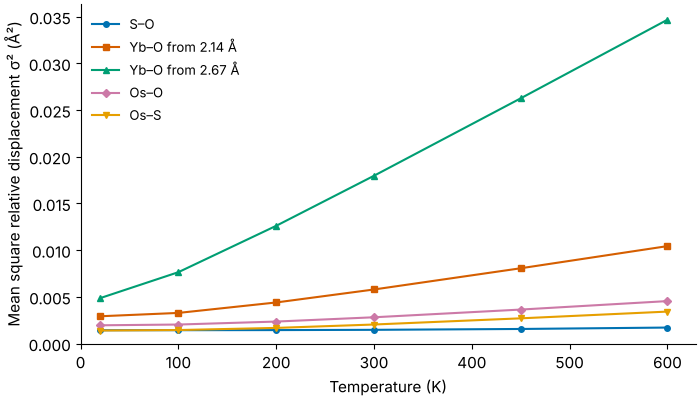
The mean σ² of each kind of near contact in S5. A stiff bond has a small value that rises slowly.

#### Pair distribution

Every pair within 13.5 Å adds a Gaussian of variance σ² at its distance. With ρᵢⱼ(r) the pairs of two elements per Å and per atom, each counted from both of its atoms, ρ the atoms per Å³ and w an element's weight, G(r) = Σ wᵢ·wⱼ·ρᵢⱼ(r)/(⟨w⟩²·r) − 4πr·ρ. Here ρ = 1/14.344. For X-rays w is taken as the atomic number, and for neutrons it is the natural element's scattering length in pymatgen's table. At 300 K, in 1/Å²:

| r (Å) | X-rays | neutrons |
| --- | --- | --- |
| 1.20 | −1.05 | −1.05 |
| 1.30 | −1.14 | −1.14 |
| 1.40 | −0.41 | −0.18 |
| 1.50 | 0.86 | 1.45 |
| 1.60 | −1.36 | −1.35 |
| 1.70 | −1.46 | −1.46 |
| 1.80 | −1.00 | −1.00 |
| 1.90 | −1.04 | −1.04 |
| 2.00 | 0.24 | 0.25 |
| 2.10 | 1.76 | 1.03 |
| 2.20 | 2.42 | 1.22 |
| 2.30 | 0.86 | 1.93 |
| 2.40 | −0.35 | 3.17 |
| 2.50 | −1.53 | 0.00 |
| 2.60 | −1.94 | −1.14 |
| 2.70 | −1.94 | −0.65 |
| 2.80 | −1.96 | −0.53 |
| 2.90 | −1.54 | −0.63 |
| 3.00 | −1.13 | −0.62 |
| 3.10 | −0.92 | −0.66 |
| 3.20 | −0.40 | −0.65 |
| 3.30 | 0.26 | −0.55 |
| 3.40 | −0.52 | −0.75 |
| 3.50 | 2.02 | −0.16 |
| 3.60 | 2.33 | −0.11 |
| 3.70 | −0.44 | −0.73 |
| 3.80 | −1.35 | −0.68 |
| 3.90 | −1.16 | −0.19 |
| 4.00 | −0.82 | 0.29 |
| 4.10 | 0.40 | 0.67 |
| 4.20 | 0.16 | 0.48 |
| 4.30 | 0.16 | 0.80 |
| 4.40 | 0.94 | 1.12 |
| 4.50 | −0.02 | 0.58 |
| 4.60 | −0.67 | 0.15 |
| 4.70 | −0.57 | −0.09 |
| 4.80 | −0.42 | −0.07 |
| 4.90 | −0.24 | 0.06 |
| 5.00 | −0.07 | 0.07 |
| 5.10 | 0.24 | 0.23 |
| 5.20 | 0.40 | 0.27 |
| 5.30 | 0.00 | −0.28 |
| 5.40 | −0.23 | −0.80 |
| 5.50 | 0.20 | −0.84 |
| 5.60 | 0.66 | −0.59 |
| 5.70 | 0.82 | −0.32 |
| 5.80 | 0.18 | −0.51 |
| 5.90 | −0.34 | −0.77 |
| 6.00 | 0.09 | −0.54 |
| 6.10 | 0.35 | −0.04 |
| 6.20 | 0.55 | 0.16 |
| 6.30 | 0.28 | −0.06 |
| 6.40 | −0.32 | −0.28 |
| 6.50 | −0.29 | −0.08 |
| 6.60 | −0.13 | 0.20 |
| 6.70 | −0.18 | 0.21 |
| 6.80 | 0.39 | 0.29 |
| 6.90 | 0.92 | 0.58 |
| 7.00 | 0.08 | 0.59 |
| 7.10 | −1.15 | 0.28 |
| 7.20 | −1.33 | 0.07 |
| 7.30 | −0.92 | 0.02 |
| 7.40 | −0.56 | −0.03 |
| 7.50 | −0.39 | −0.23 |
| 7.60 | −0.01 | −0.30 |
| 7.70 | 0.14 | −0.22 |
| 7.80 | 0.13 | −0.07 |
| 7.90 | 0.91 | 0.23 |
| 8.00 | 2.31 | 0.65 |

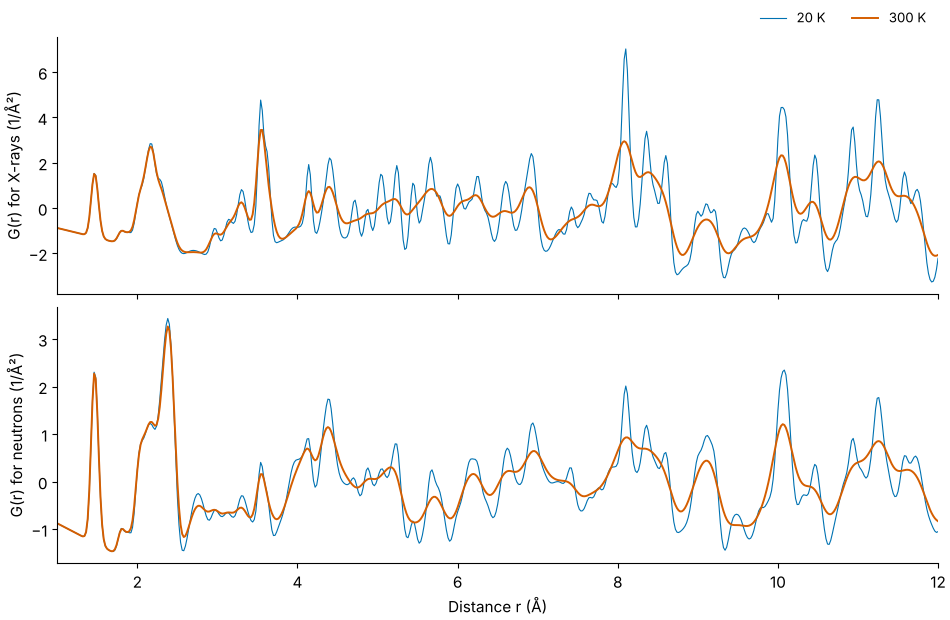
The reduced pair distribution function of S5 at 20 and 300 K, weighted for X-rays and for neutrons. The peaks' widths come from harmonic vibration alone, with no instrument's blur.

#### Kinetic energies and isotopes

An atom's kinetic energy K is half of its share of every mode's energy, and its mean force constant is its mass times its mean square angular frequency. K exceeds the classical 3kT/2 by an amount that, when hot, goes as the force constant over the mass, so among one element's sites the stiffest draws the heavy isotopes most. Modes too soft to count elsewhere are given their classical energy here. For a nominal isotope one unit heavier than the element's mean mass m, whether or not it has one, ln β = (K/kT − 3/2)/(m + 1), to first order in the mass. For the first site below at 300 K that is (62.351/25.852 − 1.5)/(16.00 + 1) = 53.64×10⁻³. Between two phases at equilibrium the difference of their 1000 ln β is the vibrational part of the fractionation, per thousand. In the heaviest elements the nucleus's size matters more.

| Element | Atoms | Nearest neighbour (Å) | K at 20 K (meV) | K at 300 K | K at 600 K | Force constant (N/m) | 1000 ln β at 300 K | At 600 K |
| --- | --- | --- | --- | --- | --- | --- | --- | --- |
| O | 1 | 1.457 | 48.712 | 62.351 | 91.754 | 394 | 53.64 | 16.15 |
| O | 1 | 1.477 | 50.001 | 63.103 | 92.076 | 400 | 55.35 | 16.52 |
| O | 1 | 1.488 | 48.771 | 61.838 | 91.151 | 371 | 52.47 | 15.47 |
| O | 1 | 1.462 | 49.590 | 62.601 | 91.822 | 394 | 54.21 | 16.23 |
| O | 1 | 1.496 | 45.007 | 59.555 | 89.841 | 336 | 47.28 | 13.98 |
| O | 1 | 1.443 | 51.261 | 64.117 | 93.012 | 432 | 57.66 | 17.58 |
| O | 1 | 1.490 | 46.130 | 60.070 | 90.187 | 347 | 48.45 | 14.37 |
| O | 1 | 1.511 | 51.183 | 62.664 | 91.468 | 377 | 54.35 | 15.83 |
| O | 1 | 1.484 | 49.123 | 61.773 | 91.062 | 368 | 52.33 | 15.37 |
| O | 1 | 1.464 | 49.123 | 62.663 | 91.888 | 396 | 54.35 | 16.31 |
| O | 1 | 1.489 | 51.885 | 63.263 | 91.892 | 390 | 55.72 | 16.31 |
| O | 1 | 1.473 | 49.527 | 62.443 | 91.646 | 388 | 53.85 | 16.03 |
| O | 1 | 1.484 | 51.020 | 63.362 | 92.175 | 402 | 55.94 | 16.63 |
| O | 1 | 1.500 | 50.044 | 61.685 | 90.811 | 358 | 52.13 | 15.08 |
| O | 1 | 1.800 | 47.744 | 59.228 | 89.131 | 309 | 46.53 | 13.17 |
| O | 1 | 1.458 | 48.496 | 62.171 | 91.655 | 391 | 53.23 | 16.04 |
| O | 1 | 1.463 | 47.912 | 61.830 | 91.393 | 383 | 52.45 | 15.74 |
| O | 1 | 1.455 | 47.792 | 62.177 | 91.720 | 394 | 53.24 | 16.12 |
| O | 1 | 1.453 | 49.915 | 62.979 | 92.214 | 408 | 55.07 | 16.68 |
| O | 1 | 1.440 | 50.886 | 64.301 | 93.277 | 443 | 58.08 | 17.89 |
| O | 1 | 1.456 | 48.382 | 62.367 | 91.798 | 395 | 53.68 | 16.20 |
| O | 1 | 1.427 | 46.524 | 62.438 | 92.377 | 422 | 53.84 | 16.86 |
| O | 1 | 1.462 | 48.363 | 62.461 | 91.829 | 396 | 53.89 | 16.24 |
| O | 1 | 1.505 | 49.187 | 61.508 | 90.801 | 359 | 51.72 | 15.07 |
| S | 1 | 1.440 | 65.844 | 75.182 | 100.012 | 1264 | 42.59 | 13.14 |
| S | 1 | 1.458 | 64.909 | 74.820 | 99.780 | 1248 | 42.17 | 13.00 |
| S | 1 | 1.427 | 59.125 | 69.658 | 96.400 | 1056 | 36.13 | 11.02 |
| S | 1 | 1.455 | 64.897 | 75.387 | 100.286 | 1282 | 42.83 | 13.30 |
| S | 1 | 1.453 | 64.866 | 74.593 | 99.555 | 1232 | 41.90 | 12.87 |
| S | 1 | 1.457 | 65.981 | 75.431 | 100.119 | 1266 | 42.89 | 13.20 |
| S | 1 | 2.119 | 30.521 | 48.164 | 82.566 | 261 | 10.98 | 2.93 |
| S | 1 | 2.177 | 28.133 | 46.726 | 81.724 | 216 | 9.30 | 2.44 |
| Yb | 1 | 2.139 | 12.046 | 40.444 | 78.414 | 239 | 0.37 | 0.10 |
| Yb | 1 | 2.153 | 12.184 | 40.486 | 78.437 | 245 | 0.38 | 0.10 |
| Os | 1 | 1.888 | 17.294 | 42.423 | 79.468 | 588 | 0.74 | 0.19 |
| Os | 1 | 1.800 | 15.528 | 42.073 | 79.300 | 538 | 0.67 | 0.18 |
| Os | 1 | 2.071 | 14.762 | 41.538 | 78.988 | 438 | 0.56 | 0.14 |

### Limits

The motion is harmonic, so the peaks are symmetric. These values have no error bar of their own. The potential has no spins, so magnetic order, its heat capacity and its coupling to the lattice are left out. No separate long-range electric term is added to the phonons, so the splitting of longitudinal from transverse optical modes is missing at Γ and rough near it.
